# Simulated properties of MnAsTe4F, polymorph S5

The nominal charges in MnAsTe4F are Mn +4, As +5, Te -2 and F -1. A structure search gave the polymorphs and their orderings their names. “The learned potential” is the interatomic potential of that search. Our DFT code, like VASP, is a plane-wave DFT code. r²SCAN+EpsX is a hybrid whose share of exact exchange is set by the crystal's calculated ε∞. These logs supplement a report on the compound, whose other calculations supply the inputs that aren't derived here.

S5, an ordered state, as relaxed in r²SCAN+rVV10 with no U, in fractional coordinates:
P1; a 4.148, b 13.602, c 20.389, α 104.9, β 90.2, γ 90.0
Mn 0.642 0.707 0.681
Mn 0.145 0.592 0.765
Mn 0.652 0.032 0.341
Mn 0.158 0.920 0.429
Mn 0.660 0.375 0.009
Mn 0.157 0.254 0.091
Te 0.581 0.868 0.613
Te 0.158 0.773 0.876
Te 0.170 0.126 0.742
Te 0.646 0.541 0.564
Te 0.146 0.433 0.621
Te 0.679 0.666 0.368
Te 0.130 0.776 0.508
Te 0.605 0.872 0.806
Te 0.602 0.191 0.269
Te 0.166 0.109 0.539
Te 0.168 0.458 0.412
Te 0.675 0.862 0.226
Te 0.160 0.760 0.288
Te 0.672 0.012 0.038
Te 0.125 0.103 0.166
Te 0.618 0.213 0.464
Te 0.661 0.523 0.927
Te 0.160 0.438 0.205
Te 0.168 0.619 0.055
Te 0.674 0.203 0.894
Te 0.151 0.100 0.954
Te 0.647 0.331 0.696
Te 0.166 0.428 0.830
Te 0.672 0.541 0.141
As 0.150 0.929 0.721
As 0.629 0.129 0.645
As 0.158 0.259 0.382
As 0.696 0.467 0.320
As 0.182 0.817 0.088
As 0.687 0.814 0.008
F 0.140 0.690 0.697
F 0.645 0.601 0.746
F 0.151 0.020 0.361
F 0.656 0.937 0.411
F 0.161 0.362 0.028
F 0.656 0.274 0.077
Mn has 6 Te/F at 2.11–3.18 Å; As has 1 to 5 Te at 2.60–3.08 Å (uncounted ones from 3.17, among them F); As–As contacts of 2.61–2.65 Å; Te–Te contacts of 2.87–3.17 Å.
By those neighbours, the Mn polyhedra share corners and edges with one another and form chains; the As polyhedra share corners and edges with one another and form isolated groups and chains. All the bonds between cations and anions together form isolated groups and chains.

A calculation below may use another cell or other axes, or relax the structure again.

## Magnetism of MnAsTe4F, polymorph S5

These runs look for the magnetic ground state. They fix a Hubbard U, try several fillings of the open shells, and go on to compare spin orders where there are any to compare.

Starting structure, polymorph S5, as r²SCAN+rVV10 relaxed it
atoms  volume (Å³ an atom)
42     26.472

Our DFT code, linear response in r²SCAN+U, polymorph S5, in a first state, with U in = Mn 4.0 eV, cell repeated 2×1×1
Crystal: 84 atoms, lattice volume = 2223.666 Å³
Mn (atom 6 and its equivalents): n₀ = 5.1916, χ₀ = -0.0525 eV⁻¹, χ = -0.0456 eV⁻¹, U = 2.888 eV
Mn (atom 7 and its equivalents): n₀ = 5.1781, χ₀ = -0.0484 eV⁻¹, χ = -0.0428 eV⁻¹, U = 2.727 eV
Mn (atom 8 and its equivalents): n₀ = 5.1833, χ₀ = -0.0499 eV⁻¹, χ = -0.0438 eV⁻¹, U = 2.768 eV
Mn (atom 9 and its equivalents): n₀ = 5.1730, χ₀ = -0.0487 eV⁻¹, χ = -0.0429 eV⁻¹, U = 2.798 eV
Mn (atom 10 and its equivalents): n₀ = 5.1838, χ₀ = -0.0498 eV⁻¹, χ = -0.0440 eV⁻¹, U = 2.674 eV
Mn (atom 11 and its equivalents): n₀ = 5.1789, χ₀ = -0.0487 eV⁻¹, χ = -0.0430 eV⁻¹, U = 2.713 eV

Our DFT code, linear response in r²SCAN+U, polymorph S5, in the lowest state of the search below, with U in = Mn 2.76 eV, cell repeated 2×1×1
Crystal: 84 atoms, lattice volume = 2223.666 Å³
Mn (atom 6 and its equivalents): n₀ = 5.2153, χ₀ = -0.0640 eV⁻¹, χ = -0.0534 eV⁻¹, U = 3.127 eV
Mn (atom 7 and its equivalents): n₀ = 5.2009, χ₀ = -0.0592 eV⁻¹, χ = -0.0504 eV⁻¹, U = 2.958 eV
Mn (atom 8 and its equivalents): n₀ = 5.2066, χ₀ = -0.0608 eV⁻¹, χ = -0.0514 eV⁻¹, U = 2.995 eV
Mn (atom 9 and its equivalents): n₀ = 5.1958, χ₀ = -0.0600 eV⁻¹, χ = -0.0508 eV⁻¹, U = 3.040 eV
Mn (atom 10 and its equivalents): n₀ = 5.2074, χ₀ = -0.0607 eV⁻¹, χ = -0.0516 eV⁻¹, U = 2.896 eV
Mn (atom 11 and its equivalents): n₀ = 5.2017, χ₀ = -0.0594 eV⁻¹, χ = -0.0506 eV⁻¹, U = 2.933 eV



Occupation-matrix control in r²SCAN+U, polymorph S5, Mn with 3 electrons: 12 of 12 starts converged, and the lowest 10 end within 1 meV an ion of each other
above lowest (eV an ion)  gap (eV)  moments (μB)
0.0000                    0.09      Mn |m| 4.18 to 4.21

Our DFT code, U-ramping in r²SCAN+U, polymorph S5 (some columns)
ramp step   1: up U = 0.0000 eV  F+E_penalty+E_count = -225354.18922981 eV  (n_scf = 24, accepted)
ramp step   2: up U = 0.2500 eV  F+E_penalty+E_count = -225353.96233316 eV  (n_scf = 12, accepted)
ramp step   3: up U = 0.5000 eV  F+E_penalty+E_count = -225353.74151824 eV  (n_scf = 12, accepted)
ramp step   4: up U = 1.0000 eV  F+E_penalty+E_count = -225353.31709637 eV  (n_scf = 12, accepted)
ramp step   5: up U = 1.5000 eV  F+E_penalty+E_count = -225352.91412836 eV  (n_scf = 12, accepted)
ramp step   6: up U = 2.2500 eV  F+E_penalty+E_count = -225352.34658115 eV  (n_scf = 12, accepted)
ramp step   7: up U = 2.7600 eV  F+E_penalty+E_count = -225351.98398254 eV  (n_scf = 12, accepted)

The routes to the ground state at that U, polymorph S5. Each is named for its start, which the run is free to leave. The fillings tried have the nominal charge's count of electrons, or one within an electron of it. Where none of them beat the state that the search began with, an element's lowest filling is that state's
route                          E (eV)         gap (eV)  moments (μB)
lowest of all                  -225351.98596  0.092     Mn +4.18,+4.20,-4.20,-4.21,-4.20,+4.20
each element's lowest filling  -225351.98162  0.087     Mn +4.18,+4.20,+4.20,+4.21,+4.21,+4.20
Our code's search              -225351.98596  0.092     Mn +4.18,+4.20,-4.20,-4.21,-4.20,+4.20
U-ramping                      -225351.98162  0.087     Mn +4.18,+4.20,+4.20,+4.21,+4.21,+4.20

The state that goes on, after relaxation of the cell and atoms in r²SCAN+U+D4, polymorph S5
state      atoms  volume (Å³ an atom)  space group  E (eV)         gap (eV)  moments (μB)
filling 1  42     26.692               P1           -225358.35251  0.131     Mn +4.21,+4.22,+4.23,+4.23,+4.23,+4.22

The primitive cell to which the supercells and wavevectors below refer, and its spins, polymorph S5
a =   4.1584   0.0017   0.0029  (Å; length 4.158)
b =  -0.0064  13.6854  -0.1439  (Å; length 13.686)
c =   0.0055  -5.4195  19.7557  (Å; length 20.486)
element  fractional position   moment (μB)
Mn       0.6404 0.2950 0.3194  +4.21
Mn       0.1445 0.4040 0.2320  +4.22
Mn       0.6527 0.9700 0.6598  +4.22
Mn       0.1574 0.0788 0.5691  +4.23
Mn       0.6609 0.6299 0.9937  +4.22
Mn       0.1570 0.7456 0.9081  +4.22

Collinear spin orders in r²SCAN+U, polymorph S5: the lowest 14 of 38, each against parallel spins in its own supercell (rows of the matrix on the primitive cell)
supercell    spins         above parallel (meV a primitive cell)  gap (eV)
101/011/002  udddduduuuud  -33.346                                0.07
200/010/001  uudduudduudd  -32.999                                0.07
200/010/001  uudddddduuuu  -32.927                                0.07
101/011/002  uudduudduudd  -32.758                                0.07
101/010/002  ududdududuud  -32.672                                0.07
101/010/002  uddududuudud  -32.629                                0.07
110/020/001  uudduudduudd  -32.547                                0.07
101/010/002  udduudduuddu  -32.528                                0.07
101/011/002  uduudududdud  -32.435                                0.08
101/010/002  uudduudduudd  -32.291                                0.07
110/020/001  udddduduuuud  -31.918                                0.07
101/011/002  uuuuuudddddd  -31.850                                0.07
200/010/001  udduudduuddu  -31.832                                0.07
101/010/002  uuuuuudddddd  -31.607                                0.07

The order that is called the lowest from here on, polymorph S5
udddduduuuud in 101/011/002
By total energy a primitive cell, a run in another supercell lies below it, because the two supercells' parallel starts differ by more than its lead over that run. That can come from their k-meshes, or from a parallel start trapped in a higher state, which would flatter its supercell's orders, so this order may not be the lowest.

Heisenberg fit, E = −Σ J s·s′ over pairs of unit spins within 10.25 Å, polymorph S5: 38 orders, rms energy 21.474 meV, rms miss of an order that is left out 1.073 meV
pair   distance (Å)  pairs a cell  J (meV)         error (meV)
Mn–Mn  3.34–3.40     6             0.305           0.106
Mn–Mn  4.16–4.16     6             -2.024          0.024
Mn–Mn  6.75–6.81     8             -0.760          0.098
Mn–Mn  6.87–6.95     4             -0.536          0.067
Mn–Mn  8.32–8.32     6             not determined
Mn–Mn  8.93–9.02     3             not determined
Mn–Mn  9.08–9.11     5             not determined
Mn–Mn  9.19–9.27     3             not determined
Mn–Mn  9.30–9.30     1             not determined
Mn–Mn  9.61–9.70     2             not determined
Mn–Mn  9.72–9.72     1             not determined
Mn–Mn  9.83–9.93     5             -0.077          0.035
Mn–Mn  9.95–10.05    6             -0.052          0.026
Mn–Mn  10.06–10.14   4             -0.015          0.036
Mn–Mn  10.16–10.20   6             -0.071          0.032

Our DFT code, HSE06, polymorph S5, the lowest order, run in supercell 101/011/002
Crystal: 84 atoms, lattice volume = 2242.100 Å³
Magnetization: 0.0000 μB (606.0000 up, 606.0000 down)
Absolute magnetization: 59.1393 μB (∫|ρ↑−ρ↓|, with the PAW one-centre terms)
E sigma→0 (E₀):  -450027.931787 eV

Our DFT code, HSE06, polymorph S5, a rival (uudduudduudd in 101/011/002), run in supercell 101/011/002
Crystal: 84 atoms, lattice volume = 2242.100 Å³
Magnetization: 0.0000 μB (606.0000 up, 606.0000 down)
Absolute magnetization: 59.1578 μB (∫|ρ↑−ρ↓|, with the PAW one-centre terms)
E sigma→0 (E₀):  -450027.925346 eV

Classical Monte Carlo on the fitted couplings, without anisotropy, polymorph S5. Those that aren't determined keep the damped fit's own values. The order parameter m is the root of the spins' share in their strongest wavevector, and the other columns are the largest cell's. χ is from the net moment's mean square with nothing subtracted, so in a cell with a net moment it grows with the cell
T (K)  m, 480 spins  m, 1344 spins  m, 3168 spins  C (k_B a spin)  χ (μB/T a spin)  net moment / saturation  wavevector
2.27   0.898         0.864          0.888          0.97            0.0717           0.003                    0.409 0 0.5
3.01   0.857         0.812          0.844          1.06            0.0617           0.003                    0.409 0 0.5
4      0.798         0.727          0.790          1.21            0.0715           0.004                    0.409 0 0.5
5      0.727         0.628          0.709          1.17            0.071            0.005                    0.409 0 0.5
6.56   0.519         0.285          0.512          1.57            0.0842           0.006                    0.409 0 0.5
8.7    0.339         0.215          0.158          1.23            0.0717           0.006                    0.409 0 0.5
10.8   0.301         0.194          0.131          1.00            0.084            0.008                    0.409 0 0.5
14.3   0.272         0.174          0.117          0.69            0.0826           0.009                    0.409 0 0

Peaks in that Monte Carlo, polymorph S5
spins  peak of m's variance (K)  maximum of smoothed C (K)  its height (k_B a spin)
480    6.5                       7.55                       1.45
1344   5.79                      5.69                       1.49
3168   7.07                      7.04                       1.96
peak of m's variance for 8 sets of couplings drawn from the fit's errors, each cooled through half as many temperatures, 480 spins (K): 7.99, 4.84, 6.37, 7.92, 6.29, 6.11, 5.58, 3.22
their standard deviation (K): 1.56
m at the lowest temperature (0.635 K), from the smallest cell to the largest: 0.973, 0.965, 0.971
the largest cell's strongest wavevector at the 37 temperatures below the peak: 0.409 0 0.5 at 37
its highest m there: 0.971

The lowest order after its own relaxation in r²SCAN+U+D4, polymorph S5. A supercell has its own k-mesh, so this energy doesn't compare with the primitive cell's
state         atoms  volume (Å³ an atom)  space group  E (eV)         gap (eV)  moments (μB)
lowest order  84     27.037               P1           -450716.29166  0.268     Mn |m| 4.19 to 4.22



Our DFT code, the lowest of the runs with spin–orbit coupling, polymorph S5. Fully relativistic potentials give this energy a zero of its own
Magnetization: |M| = 0.0000 μB,  M = (+0.0000, +0.0000, +0.0000) μB
E sigma→0 (E₀):  -450108.023476 eV
--- Hubbard shell moments (per corrected site; Tr N in electrons; μ in μ_B) ---
  shell 0 (Mn): Tr N=5.2105  μ_S=(+3.5896, +2.5577, -1.7592)  μ_L=(+0.0059, +0.0028, -0.0021)  μ=(+3.5955, +2.5605, -1.7612)
  shell 1 (Mn): Tr N=5.1966  μ_S=(-3.6013, -2.5662, +1.7648)  μ_L=(-0.0047, -0.0019, +0.0015)  μ=(-3.6060, -2.5681, +1.7664)
  shell 2 (Mn): Tr N=5.2021  μ_S=(-3.5978, -2.5636, +1.7632)  μ_L=(-0.0059, -0.0030, +0.0023)  μ=(-3.6037, -2.5666, +1.7655)
  shell 3 (Mn): Tr N=5.1888  μ_S=(-3.6058, -2.5695, +1.7672)  μ_L=(-0.0051, -0.0012, +0.0019)  μ=(-3.6109, -2.5707, +1.7691)
  shell 4 (Mn): Tr N=5.2039  μ_S=(-3.5976, -2.5636, +1.7632)  μ_L=(-0.0067, -0.0032, +0.0024)  μ=(-3.6043, -2.5667, +1.7655)
  (the other shells' lines are left out)

### Limits

An order is the lowest only among the collinear ones that were tried, and on the one state of the open shells that they started from. Any temperature is for classical spins with fitted couplings. For an open f shell that isn't half filled, those leave out the shell's large anisotropy, and the temperature is no prediction.

## Thermal expansion and heat capacity of polymorph S5

The phonons here are calculated in the learned interatomic potential that was used for the structure search.

A harmonic crystal doesn't expand. A real one does because its frequencies change with strain, so that straining it can lower the phonons' free energy at the cost of some elastic energy. Two routes are taken. The first expands to first order about the static structure, which gives every direction. The second finds the least of the free energy over several volumes, which also gives the bulk modulus against temperature, but it keeps the static shape of the cell at each volume. Neither includes the change of frequency that the phonons' own amplitudes bring.

### Polymorph S5

The structure (P1, 42 atoms) was taken from DFT and relaxed again in the learned potential, since phonons need a structure at rest in the forces that are used. Its volume went from 26.472 to 25.929 Å³ per atom, a change of −2.1%, and the furthest that an atom moved within the cell was 0.110 Å. The conventional cell is then a = 4.130, b = 13.514 and c = 20.273 Å, with α = 105.7°, β = 90.0° and γ = 90.2°.

The force constants come from moving each of the 42 atoms of the primitive cell by ±0.02 Å along three axes, in a supercell of 252 atoms whose shortest repeat is 18.3 Å. On a mesh of 18×6×4 wave vectors, which avoids Γ, the frequencies reach 11.90 THz and average 3.91 THz. The lowest is 0.12 THz, so none is imaginary.

The mesh's modes are spread as follows, per atom of the crystal. Each mode is divided among the elements by their shares of its kinetic energy.

| Frequency (THz) | All | F | Mn | As | Te |
| --- | --- | --- | --- | --- | --- |
| 0.00 to 0.40 | 0.0078 | 0.0001 | 0.0005 | 0.0010 | 0.0063 |
| 0.40 to 0.79 | 0.0474 | 0.0007 | 0.0025 | 0.0054 | 0.0388 |
| 0.79 to 1.19 | 0.1124 | 0.0017 | 0.0072 | 0.0120 | 0.0916 |
| 1.19 to 1.59 | 0.2266 | 0.0023 | 0.0169 | 0.0240 | 0.1833 |
| 1.59 to 1.98 | 0.2494 | 0.0028 | 0.0218 | 0.0326 | 0.1923 |
| 1.98 to 2.38 | 0.2401 | 0.0044 | 0.0239 | 0.0324 | 0.1794 |
| 2.38 to 2.78 | 0.2540 | 0.0029 | 0.0170 | 0.0282 | 0.2058 |
| 2.78 to 3.17 | 0.2669 | 0.0024 | 0.0113 | 0.0231 | 0.2301 |
| 3.17 to 3.57 | 0.1989 | 0.0020 | 0.0106 | 0.0155 | 0.1707 |
| 3.57 to 3.97 | 0.2015 | 0.0060 | 0.0431 | 0.0184 | 0.1341 |
| 3.97 to 4.37 | 0.1975 | 0.0071 | 0.0568 | 0.0273 | 0.1063 |
| 4.37 to 4.76 | 0.1701 | 0.0075 | 0.0461 | 0.0421 | 0.0743 |
| 4.76 to 5.16 | 0.1458 | 0.0470 | 0.0208 | 0.0417 | 0.0364 |
| 5.16 to 5.56 | 0.0949 | 0.0508 | 0.0104 | 0.0211 | 0.0125 |
| 5.56 to 5.95 | 0.0800 | 0.0321 | 0.0098 | 0.0256 | 0.0126 |
| 5.95 to 6.35 | 0.1204 | 0.0137 | 0.0387 | 0.0436 | 0.0243 |
| 6.35 to 6.75 | 0.0741 | 0.0134 | 0.0128 | 0.0340 | 0.0139 |
| 6.75 to 7.14 | 0.0344 | 0.0158 | 0.0180 | 0.0003 | 0.0003 |
| 7.14 to 7.54 | 0.0450 | 0.0198 | 0.0246 | 0.0001 | 0.0004 |
| 7.54 to 7.94 | 0.0503 | 0.0366 | 0.0132 | 0.0001 | 0.0004 |
| 7.94 to 8.33 | 0.0238 | 0.0183 | 0.0053 | 0.0000 | 0.0002 |
| 8.33 to 8.73 | 0.0159 | 0.0130 | 0.0028 | 0.0000 | 0.0001 |
| 9.52 to 9.92 | 0.0026 | 0.0021 | 0.0006 | 0.0000 | 0.0000 |
| 9.92 to 10.32 | 0.0106 | 0.0084 | 0.0021 | 0.0000 | 0.0000 |
| 10.32 to 10.71 | 0.0132 | 0.0107 | 0.0025 | 0.0000 | 0.0000 |
| 10.71 to 11.11 | 0.0159 | 0.0133 | 0.0025 | 0.0000 | 0.0001 |
| 11.11 to 11.51 | 0.0291 | 0.0267 | 0.0022 | 0.0000 | 0.0001 |
| 11.51 to 11.90 | 0.0714 | 0.0667 | 0.0045 | 0.0000 | 0.0001 |

#### Heat capacity and entropy

With x = hν/kT, a mode adds k·x²eˣ/(eˣ − 1)² to the heat capacity, k[x/(eˣ − 1) − ln(1 − e⁻ˣ)] to the entropy, and hν/2 + kT ln(1 − e⁻ˣ) to the free energy. These are averaged over the mesh, and given per atom. The mean square frequency is 21.16 THz², which corresponds to a Debye temperature of (h/k)·√(5⟨ν²⟩/3) = 285 K.

| T (K) | Free energy (meV) | Energy (meV) | Entropy (k) | Cv (k) | Cv (J/(g K)) |
| --- | --- | --- | --- | --- | --- |
| 0 | 24.25 | 24.25 | 0.0000 | 0.0000 | 0.0000 |
| 30 | 23.96 | 24.90 | 0.3622 | 0.7139 | 0.0630 |
| 40 | 23.54 | 25.67 | 0.6157 | 1.0587 | 0.0935 |
| 50 | 22.90 | 26.71 | 0.8851 | 1.3579 | 0.1199 |
| 75 | 20.27 | 30.27 | 1.5471 | 1.8996 | 0.1677 |
| 100 | 16.28 | 34.74 | 2.1426 | 2.2303 | 0.1969 |
| 125 | 11.09 | 39.79 | 2.6644 | 2.4389 | 0.2153 |
| 150 | 4.85 | 45.20 | 3.1221 | 2.5764 | 0.2275 |
| 200 | −10.32 | 56.69 | 3.8880 | 2.7378 | 0.2417 |
| 250 | −28.45 | 68.69 | 4.5090 | 2.8236 | 0.2493 |
| 300 | −49.03 | 80.97 | 5.0287 | 2.8739 | 0.2537 |
| 350 | −71.68 | 93.43 | 5.4742 | 2.9057 | 0.2565 |
| 400 | −96.12 | 106.00 | 5.8637 | 2.9269 | 0.2584 |
| 450 | −122.15 | 118.64 | 6.2094 | 2.9418 | 0.2597 |
| 500 | −149.58 | 131.34 | 6.5199 | 2.9525 | 0.2607 |
| 600 | −208.16 | 156.85 | 7.0596 | 2.9668 | 0.2619 |
| 700 | −271.02 | 182.46 | 7.5176 | 2.9755 | 0.2627 |
| 800 | −337.55 | 208.12 | 7.9153 | 2.9812 | 0.2632 |
| 900 | −407.30 | 233.83 | 8.2667 | 2.9851 | 0.2635 |
| 1000 | −479.92 | 259.57 | 8.5814 | 2.9879 | 0.2638 |

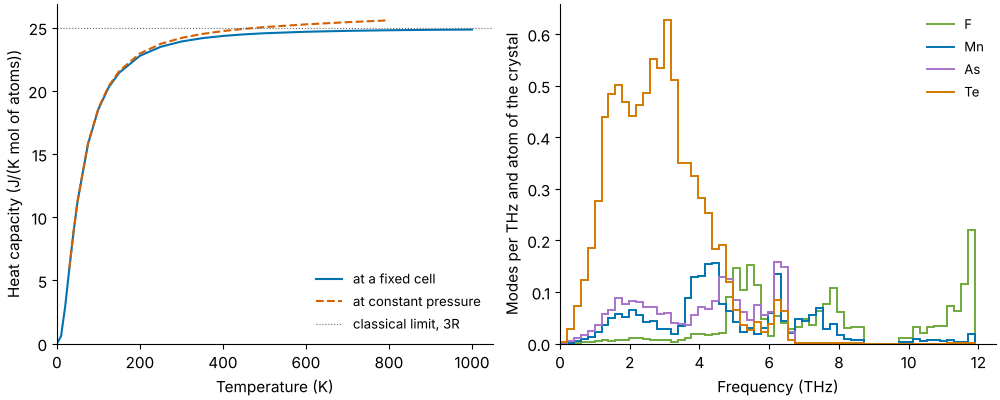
The lattice's heat capacity in S5 (left), and the density of the phonons from which it comes, divided among the elements by their shares of each mode's kinetic energy (right). The curve at constant pressure ends before the strain from warming passes 1.7% in the mean or 3% in one direction.

#### Stiffness

The cell was strained by ±0.6% in each of the six Voigt directions, with shears as engineering strains, and its atoms were relaxed each time. x, y and z are the Cartesian axes in which the conventional cell's unit vectors are a = (1.000, 0.002, 0.001), b = (−0.001, −1.000, 0.009), c = (0.000, 0.262, −0.965). Stresses are in GPa, and positive in tension.

| Strain | xx | yy | zz | yz | xz | xy | Energy (meV/atom) | Largest shift (Å) |
| --- | --- | --- | --- | --- | --- | --- | --- | --- |
| +xx | 0.462 | 0.141 | 0.185 | −0.032 | −0.006 | −0.001 | 0.226 | 0.029 |
| −xx | −0.480 | −0.146 | −0.192 | 0.032 | 0.003 | 0.002 | 0.233 | 0.039 |
| +yy | 0.139 | 0.337 | 0.108 | −0.015 | 0.000 | −0.001 | 0.166 | 0.020 |
| −yy | −0.145 | −0.354 | −0.116 | 0.014 | −0.002 | 0.002 | 0.172 | 0.019 |
| +zz | 0.183 | 0.110 | 0.282 | −0.028 | −0.011 | 0.007 | 0.139 | 0.018 |
| −zz | −0.189 | −0.116 | −0.296 | 0.027 | 0.006 | −0.005 | 0.145 | 0.024 |
| +yz | −0.031 | −0.016 | −0.028 | 0.069 | −0.002 | 0.004 | 0.035 | 0.019 |
| −yz | 0.030 | 0.012 | 0.024 | −0.073 | 0.002 | −0.004 | 0.036 | 0.017 |
| +xz | −0.007 | 0.000 | −0.011 | −0.001 | 0.249 | −0.054 | 0.121 | 0.016 |
| −xz | 0.001 | −0.003 | 0.003 | 0.000 | −0.252 | 0.056 | 0.124 | 0.015 |
| +xy | −0.003 | −0.003 | 0.003 | 0.004 | −0.055 | 0.102 | 0.050 | 0.011 |
| −xy | 0.001 | 0.001 | −0.006 | −0.004 | 0.055 | −0.102 | 0.049 | 0.010 |

Each column of the stiffness is the difference between two such stresses over 0.012. So C₁₁ = (0.462 − (−0.480))/0.012 = 78.5 GPa. Making the matrix symmetric and giving it the relaxed structure's symmetry changes no entry by more than 0.2 GPa.

| C (GPa) | xx | yy | zz | yz | xz | xy |
| --- | --- | --- | --- | --- | --- | --- |
| xx | 78.5 | 23.8 | 31.2 | −5.2 | −0.8 | −0.3 |
| yy | 23.8 | 57.5 | 18.8 | −2.4 | 0.2 | −0.3 |
| zz | 31.2 | 18.8 | 48.1 | −4.4 | −1.2 | 0.9 |
| yz | −5.2 | −2.4 | −4.4 | 11.8 | −0.2 | 0.7 |
| xz | −0.8 | 0.2 | −1.2 | −0.2 | 41.8 | −9.2 |
| xy | −0.3 | −0.3 | 0.9 | 0.7 | −9.2 | 17.0 |

Its least eigenvalue is 11.1 GPa, so it resists every strain. Its inverse is the compliance S, and one over the sum of S's upper left nine entries is the static bulk modulus under even pressure, 33.3 GPa.

#### Grüneisen parameters

The force constants were calculated again in each of the twelve strained cells. A mode with eigenvector e and angular frequency ω then has γᵢ = −⟨e|∂D/∂εᵢ|e⟩/(2ω²) = −∂ln ω/∂εᵢ, where D is the dynamical matrix, and its volume parameter is the mean of γ along x, y and z. The optical modes at Γ are these. Modes within 0.005 THz share their mean. No separate long-range electric term is added to the phonons, so the splitting of longitudinal from transverse optical modes is missing at Γ and rough near it.

| Mode | THz | Mostly | γ xx | γ yy | γ zz | γ volume |
| --- | --- | --- | --- | --- | --- | --- |
| 4 | 0.52 | Te 84% | −1.57 | 6.54 | −0.34 | 1.54 |
| 5 | 0.59 | Te 80% | −8.12 | 0.41 | −3.12 | −3.61 |
| 6 | 0.66 | Te 89% | −8.10 | 0.99 | −4.01 | −3.71 |
| 7 | 0.73 | Te 81% | −2.68 | 2.62 | 0.31 | 0.08 |
| 8 | 0.82 | Te 84% | 0.13 | 0.99 | 1.13 | 0.75 |
| 9 | 0.83 | Te 82% | −0.09 | 1.03 | 1.94 | 0.96 |
| 10 | 0.92 | Te 79% | 2.12 | 1.95 | 3.41 | 2.49 |
| 11 | 0.99 | Te 87% | −1.39 | 0.68 | 0.57 | −0.05 |
| 12 | 1.08 | Te 83% | −0.31 | 0.38 | 0.97 | 0.34 |
| 13 | 1.12 | Te 72% | −0.76 | 1.10 | 1.27 | 0.54 |
| 14 | 1.17 | Te 72% | −0.58 | 2.60 | 0.97 | 1.00 |
| 15 | 1.19 | Te 76% | 0.51 | 1.81 | 1.65 | 1.32 |
| 16 | 1.22 | Te 78% | 0.50 | 2.20 | 2.10 | 1.60 |
| 17 | 1.30 | Te 71% | 0.03 | 0.19 | 0.94 | 0.39 |
| 18 | 1.32 | Te 73% | −0.60 | −0.08 | 2.07 | 0.46 |
| 19 | 1.36 | Te 78% | −0.27 | 0.90 | 2.25 | 0.96 |
| 20 | 1.40 | Te 73% | 1.53 | 1.45 | 2.15 | 1.71 |
| 21 | 1.46 | Te 75% | −0.66 | 0.31 | 1.70 | 0.45 |
| 22 | 1.49 | Te 71% | −0.01 | 1.78 | 2.49 | 1.42 |
| 23 | 1.56 | Te 76% | 0.41 | 0.25 | 2.24 | 0.97 |
| 24 | 1.62 | Te 67% | 0.64 | 0.40 | 1.80 | 0.95 |
| 25 | 1.62 | Te 65% | 0.65 | 0.39 | 2.56 | 1.20 |
| 26 | 1.67 | Te 74% | −0.28 | 0.04 | 1.65 | 0.47 |
| 27 | 1.72 | Te 67% | 0.87 | 1.51 | 3.00 | 1.79 |
| 28 | 1.77 | Te 69% | −1.44 | −0.07 | 1.48 | −0.01 |
| 29 | 1.79 | Te 64% | −0.12 | 0.34 | 1.27 | 0.50 |
| 30 | 1.86 | Te 67% | 0.59 | 2.51 | 1.49 | 1.53 |
| 31 | 1.90 | Te 80% | 0.36 | 1.85 | 1.67 | 1.30 |
| 32 | 1.95 | Te 69% | 0.23 | 1.20 | 1.02 | 0.82 |
| 33 | 2.00 | Te 73% | −0.65 | 0.98 | 0.70 | 0.34 |
| 34 | 2.02 | Te 51% | 2.09 | 0.89 | 1.20 | 1.39 |
| 35 | 2.07 | Te 41% | −0.16 | 0.45 | 0.27 | 0.19 |
| 36 | 2.08 | Te 50% | 0.21 | 0.40 | 0.81 | 0.47 |
| 37 | 2.13 | Te 69% | 0.22 | 1.86 | 0.67 | 0.92 |
| 38 | 2.18 | Te 68% | 0.81 | 0.97 | 1.39 | 1.06 |
| 39 | 2.24 | Te 74% | 1.36 | 1.18 | 2.03 | 1.53 |
| 40 | 2.32 | Te 74% | 0.84 | 0.96 | 1.70 | 1.17 |
| 41 | 2.34 | Te 78% | −0.46 | 0.63 | 0.51 | 0.23 |
| 42 | 2.37 | Te 73% | 0.20 | 1.34 | 0.93 | 0.82 |
| 43 | 2.39 | Te 66% | 0.61 | 0.79 | 2.01 | 1.14 |
| 44 | 2.46 | Te 69% | −0.59 | 0.37 | 1.15 | 0.31 |
| 45 | 2.58 | Te 92% | 1.29 | 0.75 | 1.59 | 1.21 |
| 46 | 2.62 | Te 83% | 0.90 | 1.41 | 1.19 | 1.16 |
| 47 | 2.68 | Te 86% | 0.12 | 0.16 | 0.96 | 0.42 |
| 48 | 2.71 | Te 87% | 0.74 | 0.75 | 0.98 | 0.82 |
| 49 | 2.75 | Te 89% | 1.26 | 0.81 | 1.19 | 1.09 |
| 50 | 2.77 | Te 87% | 0.17 | 0.91 | 0.75 | 0.61 |
| 51 | 2.84 | Te 86% | 0.23 | 0.84 | 0.76 | 0.61 |
| 52 | 2.87 | Te 90% | 0.60 | 1.05 | 0.94 | 0.86 |
| 53 | 2.87 | Te 88% | 0.80 | 0.98 | 0.98 | 0.92 |
| 54 | 2.94 | Te 89% | 0.54 | 0.95 | 1.03 | 0.84 |
| 55 | 2.97 | Te 83% | 0.11 | 0.82 | 0.77 | 0.57 |
| 56 | 2.98 | Te 92% | 0.77 | 1.32 | 1.01 | 1.03 |
| 57 | 3.02 | Te 90% | 1.78 | 0.92 | 1.39 | 1.36 |
| 58 | 3.05 | Te 92% | 1.07 | 0.77 | 0.88 | 0.91 |
| 59 | 3.10 | Te 95% | 0.63 | 0.95 | 0.85 | 0.81 |
| 60 | 3.14 | Te 92% | 1.27 | 0.83 | 1.06 | 1.05 |
| 61 | 3.15 | Te 96% | 1.22 | 0.69 | 1.14 | 1.02 |
| 62 | 3.23 | Te 89% | 0.77 | 0.37 | 0.58 | 0.57 |
| 63 | 3.25 | Te 94% | 0.06 | 0.29 | 0.32 | 0.22 |
| 64 | 3.29 | Te 96% | 1.29 | 0.33 | 0.94 | 0.85 |
| 65 | 3.29 | Te 96% | 1.29 | 0.33 | 0.94 | 0.85 |
| 66 | 3.35 | Te 91% | 0.91 | 0.88 | 0.83 | 0.87 |
| 67 | 3.41 | Te 88% | 1.36 | 1.17 | 0.74 | 1.09 |
| 68 | 3.49 | Te 93% | 0.25 | 0.65 | 0.47 | 0.46 |
| 69 | 3.55 | Te 74% | 0.73 | 1.22 | 1.22 | 1.06 |
| 70 | 3.56 | Te 82% | 0.92 | 0.84 | 0.69 | 0.82 |
| 71 | 3.58 | Te 65% | −0.61 | 0.67 | 0.74 | 0.26 |
| 72 | 3.77 | Te 51% | 0.86 | 2.13 | 1.34 | 1.44 |
| 73 | 3.81 | Te 68% | 0.13 | 1.09 | 1.03 | 0.75 |
| 74 | 3.87 | Te 67% | 0.71 | 1.45 | 1.39 | 1.19 |
| 75 | 3.94 | Te 54% | 0.61 | 1.09 | 0.59 | 0.76 |
| 76 | 4.00 | Te 48% | −0.01 | 0.68 | 0.12 | 0.27 |
| 77 | 4.03 | Te 61% | 0.41 | 0.96 | 0.51 | 0.63 |
| 78 | 4.07 | Te 45% | 0.16 | 1.19 | 0.13 | 0.49 |
| 79 | 4.16 | Mn 76% | 0.97 | 0.06 | 0.09 | 0.37 |
| 80 | 4.17 | Mn 82% | 0.99 | −0.01 | −0.02 | 0.32 |
| 81 | 4.19 | Mn 70% | 0.95 | 0.24 | 0.05 | 0.41 |
| 82 | 4.22 | Te 52% | 0.30 | 0.47 | 0.67 | 0.48 |
| 83 | 4.26 | Te 65% | 0.46 | 0.40 | 0.40 | 0.42 |
| 84 | 4.27 | Te 55% | −0.03 | 0.67 | 0.06 | 0.23 |
| 85 | 4.31 | Te 57% | 0.28 | 0.79 | 0.58 | 0.55 |
| 86 | 4.40 | Te 79% | 0.88 | 0.60 | 0.39 | 0.62 |
| 87 | 4.51 | As 55% | −0.89 | 0.48 | −0.10 | −0.17 |
| 88 | 4.52 | Te 48% | 0.63 | 0.47 | 0.44 | 0.51 |
| 89 | 4.55 | As 71% | 1.77 | −0.08 | 0.28 | 0.66 |
| 90 | 4.64 | Te 63% | 0.25 | 0.45 | 0.02 | 0.24 |
| 91 | 4.68 | Te 80% | 0.70 | 0.14 | 0.52 | 0.45 |
| 92 | 4.76 | F 49% | −0.87 | 0.46 | 0.13 | −0.09 |
| 93 | 4.77 | Te 75% | 0.07 | 0.28 | −0.28 | 0.02 |
| 94 | 4.87 | Te 50% | −0.07 | 0.32 | −0.05 | 0.06 |
| 95 | 4.90 | Te 66% | 0.44 | 0.53 | 0.04 | 0.34 |
| 96 | 4.92 | F 31% | −0.46 | 0.59 | 0.05 | 0.06 |
| 97 | 5.01 | F 60% | −0.42 | 0.56 | 0.18 | 0.11 |
| 98 | 5.07 | F 53% | −0.86 | 0.42 | −0.23 | −0.22 |
| 99 | 5.13 | As 40% | 0.18 | 0.40 | 0.10 | 0.23 |
| 100 | 5.15 | F 63% | −0.50 | 0.65 | −0.16 | −0.01 |
| 101 | 5.44 | As 58% | 0.09 | 0.36 | 0.04 | 0.16 |
| 102 | 5.69 | F 75% | −0.81 | 0.33 | −0.39 | −0.29 |
| 103 | 5.74 | As 35% | −0.18 | 0.62 | −0.27 | 0.06 |
| 104 | 5.77 | F 44% | −0.35 | 0.32 | −0.41 | −0.15 |
| 105 | 5.83 | F 65% | −0.71 | 0.36 | −0.35 | −0.24 |
| 106 | 5.94 | As 69% | 0.25 | −0.05 | −0.50 | −0.10 |
| 107 | 6.03 | As 54% | 0.27 | 0.69 | 0.02 | 0.33 |
| 108 | 6.11 | Mn 80% | 0.45 | 0.92 | 0.19 | 0.52 |
| 109 | 6.17 | Mn 71% | 0.60 | 0.91 | 0.25 | 0.59 |
| 110 | 6.28 | Mn 79% | 0.09 | 0.56 | −0.14 | 0.17 |
| 111 | 6.29 | As 56% | 0.37 | 1.16 | 0.13 | 0.56 |
| 112 | 6.35 | As 68% | 0.57 | 0.97 | 0.43 | 0.66 |
| 113 | 6.45 | As 70% | 0.97 | 1.17 | 0.46 | 0.86 |
| 114 | 6.60 | As 76% | 0.52 | 0.68 | −0.18 | 0.34 |
| 115 | 7.78 | F 83% | −2.74 | 1.13 | −0.73 | −0.78 |
| 116 | 7.88 | F 81% | −1.78 | 1.56 | 0.36 | 0.05 |
| 117 | 7.96 | F 84% | −1.60 | 1.55 | 0.50 | 0.15 |
| 118 | 8.06 | F 89% | −2.25 | 1.28 | −0.12 | −0.36 |
| 119 | 8.57 | F 86% | −1.36 | 0.77 | 0.19 | −0.13 |
| 120 | 8.67 | F 82% | −1.15 | 1.43 | 0.14 | 0.14 |
| 121 | 9.79 | F 79% | 7.07 | 0.40 | 0.88 | 2.79 |
| 122 | 10.16 | F 79% | 7.19 | 0.35 | 0.84 | 2.79 |
| 123 | 10.22 | F 79% | 6.74 | 0.23 | 0.72 | 2.57 |
| 124 | 11.73 | F 91% | 5.01 | 0.18 | 0.39 | 1.86 |
| 125 | 11.85 | F 90% | 5.42 | 0.29 | 0.45 | 2.06 |
| 126 | 11.90 | F 90% | 5.22 | 0.25 | 0.45 | 1.97 |

Over the whole mesh, with the branches numbered by frequency at each wave vector:

| Branch | Range (THz) | Mean γ | Its standard deviation | Heat capacity at 300 K (k) | Mostly |
| --- | --- | --- | --- | --- | --- |
| 1 | 0.12 to 1.03 | 9.82 | 7.62 | 0.999 | Te 81% |
| 2 | 0.16 to 1.26 | 1.37 | 0.84 | 0.998 | Te 83% |
| 3 | 0.33 to 1.31 | 1.00 | 0.81 | 0.998 | Te 82% |
| 4 | 0.50 to 1.36 | 0.62 | 0.61 | 0.998 | Te 83% |
| 5 | 0.60 to 1.40 | 0.67 | 0.63 | 0.997 | Te 84% |
| 6 | 0.64 to 1.44 | 0.65 | 0.88 | 0.997 | Te 85% |
| 7 | 0.72 to 1.47 | 0.74 | 0.41 | 0.997 | Te 83% |
| 8 | 0.77 to 1.49 | 0.69 | 0.39 | 0.997 | Te 83% |
| 9 | 0.84 to 1.56 | 0.77 | 0.32 | 0.997 | Te 83% |
| 10 | 0.90 to 1.59 | 0.76 | 0.35 | 0.996 | Te 82% |
| 11 | 0.96 to 1.62 | 0.76 | 0.36 | 0.996 | Te 81% |
| 12 | 1.01 to 1.64 | 0.73 | 0.33 | 0.996 | Te 81% |
| 13 | 1.05 to 1.68 | 0.76 | 0.30 | 0.996 | Te 81% |
| 14 | 1.09 to 1.72 | 0.70 | 0.29 | 0.995 | Te 79% |
| 15 | 1.14 to 1.75 | 0.76 | 0.29 | 0.995 | Te 80% |
| 16 | 1.19 to 1.80 | 0.76 | 0.30 | 0.995 | Te 79% |
| 17 | 1.25 to 1.85 | 0.73 | 0.33 | 0.995 | Te 79% |
| 18 | 1.28 to 1.88 | 0.75 | 0.38 | 0.994 | Te 80% |
| 19 | 1.33 to 1.90 | 0.71 | 0.36 | 0.994 | Te 80% |
| 20 | 1.38 to 1.93 | 0.72 | 0.32 | 0.994 | Te 78% |
| 21 | 1.44 to 1.94 | 0.79 | 0.36 | 0.994 | Te 77% |
| 22 | 1.49 to 1.98 | 0.80 | 0.30 | 0.993 | Te 76% |
| 23 | 1.53 to 2.01 | 0.88 | 0.35 | 0.993 | Te 77% |
| 24 | 1.57 to 2.03 | 0.87 | 0.26 | 0.993 | Te 77% |
| 25 | 1.62 to 2.06 | 0.81 | 0.28 | 0.993 | Te 76% |
| 26 | 1.63 to 2.11 | 0.78 | 0.36 | 0.992 | Te 75% |
| 27 | 1.67 to 2.15 | 0.80 | 0.32 | 0.992 | Te 75% |
| 28 | 1.70 to 2.18 | 0.99 | 0.36 | 0.992 | Te 75% |
| 29 | 1.75 to 2.22 | 0.98 | 0.32 | 0.991 | Te 76% |
| 30 | 1.81 to 2.27 | 1.05 | 0.32 | 0.991 | Te 76% |
| 31 | 1.87 to 2.29 | 1.07 | 0.25 | 0.991 | Te 76% |
| 32 | 1.91 to 2.32 | 0.98 | 0.36 | 0.990 | Te 75% |
| 33 | 1.97 to 2.36 | 0.92 | 0.33 | 0.990 | Te 74% |
| 34 | 2.04 to 2.39 | 0.94 | 0.29 | 0.989 | Te 73% |
| 35 | 2.06 to 2.43 | 0.92 | 0.26 | 0.989 | Te 74% |
| 36 | 2.08 to 2.44 | 0.86 | 0.32 | 0.989 | Te 73% |
| 37 | 2.12 to 2.46 | 0.85 | 0.33 | 0.988 | Te 75% |
| 38 | 2.17 to 2.49 | 0.88 | 0.29 | 0.988 | Te 75% |
| 39 | 2.22 to 2.54 | 0.93 | 0.30 | 0.988 | Te 76% |
| 40 | 2.28 to 2.57 | 1.02 | 0.32 | 0.987 | Te 78% |
| 41 | 2.34 to 2.59 | 0.81 | 0.32 | 0.987 | Te 78% |
| 42 | 2.37 to 2.61 | 0.90 | 0.25 | 0.986 | Te 79% |
| 43 | 2.40 to 2.65 | 0.95 | 0.30 | 0.986 | Te 80% |
| 44 | 2.47 to 2.68 | 0.89 | 0.30 | 0.986 | Te 79% |
| 45 | 2.54 to 2.72 | 0.93 | 0.29 | 0.985 | Te 83% |
| 46 | 2.60 to 2.76 | 0.92 | 0.28 | 0.985 | Te 83% |
| 47 | 2.66 to 2.80 | 1.01 | 0.26 | 0.984 | Te 83% |
| 48 | 2.69 to 2.84 | 1.05 | 0.27 | 0.984 | Te 81% |
| 49 | 2.73 to 2.88 | 1.03 | 0.21 | 0.983 | Te 85% |
| 50 | 2.76 to 2.91 | 1.06 | 0.26 | 0.983 | Te 85% |
| 51 | 2.79 to 2.96 | 1.08 | 0.22 | 0.983 | Te 85% |
| 52 | 2.82 to 2.97 | 1.16 | 0.38 | 0.982 | Te 87% |
| 53 | 2.87 to 3.02 | 1.16 | 0.36 | 0.982 | Te 87% |
| 54 | 2.91 to 3.05 | 1.19 | 0.34 | 0.981 | Te 86% |
| 55 | 2.95 to 3.08 | 1.23 | 0.33 | 0.981 | Te 88% |
| 56 | 2.98 to 3.13 | 1.24 | 0.34 | 0.980 | Te 87% |
| 57 | 3.01 to 3.16 | 1.20 | 0.31 | 0.980 | Te 87% |
| 58 | 3.04 to 3.20 | 1.16 | 0.25 | 0.979 | Te 87% |
| 59 | 3.08 to 3.22 | 1.25 | 0.27 | 0.979 | Te 88% |
| 60 | 3.12 to 3.26 | 1.19 | 0.18 | 0.978 | Te 90% |
| 61 | 3.15 to 3.32 | 1.15 | 0.26 | 0.978 | Te 86% |
| 62 | 3.19 to 3.39 | 0.96 | 0.20 | 0.977 | Te 88% |
| 63 | 3.22 to 3.44 | 0.94 | 0.18 | 0.977 | Te 90% |
| 64 | 3.26 to 3.48 | 1.01 | 0.17 | 0.976 | Te 89% |
| 65 | 3.29 to 3.54 | 0.66 | 0.71 | 0.975 | Te 81% |
| 66 | 3.31 to 3.61 | 1.03 | 0.33 | 0.975 | Te 81% |
| 67 | 3.36 to 3.65 | 1.12 | 0.27 | 0.974 | Te 81% |
| 68 | 3.42 to 3.69 | 1.04 | 0.24 | 0.973 | Te 77% |
| 69 | 3.49 to 3.73 | 0.81 | 0.26 | 0.972 | Te 78% |
| 70 | 3.57 to 3.76 | 0.83 | 0.26 | 0.972 | Te 74% |
| 71 | 3.59 to 3.82 | 0.87 | 0.31 | 0.971 | Te 71% |
| 72 | 3.70 to 3.84 | 0.78 | 0.42 | 0.970 | Te 64% |
| 73 | 3.75 to 3.87 | 0.93 | 0.32 | 0.969 | Te 60% |
| 74 | 3.81 to 3.89 | 0.64 | 0.33 | 0.969 | Te 63% |
| 75 | 3.88 to 3.95 | 0.57 | 0.14 | 0.968 | Te 55% |
| 76 | 3.92 to 4.03 | 0.54 | 0.23 | 0.967 | Te 65% |
| 77 | 3.94 to 4.05 | 0.44 | 0.22 | 0.967 | Te 61% |
| 78 | 3.97 to 4.08 | 0.53 | 0.30 | 0.966 | Te 57% |
| 79 | 4.02 to 4.19 | 0.48 | 0.31 | 0.965 | Te 53% |
| 80 | 4.06 to 4.22 | 0.52 | 0.19 | 0.964 | Te 51% |
| 81 | 4.11 to 4.28 | 0.56 | 0.16 | 0.964 | Te 50% |
| 82 | 4.17 to 4.31 | 0.43 | 0.17 | 0.963 | Te 55% |
| 83 | 4.23 to 4.34 | 0.37 | 0.14 | 0.962 | Te 58% |
| 84 | 4.26 to 4.46 | 0.50 | 0.20 | 0.961 | Te 43% |
| 85 | 4.32 to 4.49 | 0.50 | 0.14 | 0.960 | Te 45% |
| 86 | 4.39 to 4.52 | 0.57 | 0.13 | 0.959 | Te 47% |
| 87 | 4.43 to 4.60 | 0.40 | 0.16 | 0.958 | Te 38% |
| 88 | 4.51 to 4.66 | 0.27 | 0.22 | 0.957 | Te 45% |
| 89 | 4.53 to 4.74 | 0.26 | 0.19 | 0.956 | Te 42% |
| 90 | 4.61 to 4.75 | 0.16 | 0.23 | 0.955 | Te 47% |
| 91 | 4.64 to 4.79 | 0.03 | 0.24 | 0.954 | Te 43% |
| 92 | 4.71 to 4.83 | −0.03 | 0.42 | 0.953 | As 37% |
| 93 | 4.77 to 4.88 | 0.11 | 0.39 | 0.952 | As 35% |
| 94 | 4.82 to 4.98 | −0.01 | 0.32 | 0.950 | F 34% |
| 95 | 4.84 to 5.06 | −0.04 | 0.27 | 0.949 | As 34% |
| 96 | 4.91 to 5.13 | 0.00 | 0.18 | 0.947 | F 37% |
| 97 | 4.98 to 5.17 | −0.05 | 0.19 | 0.946 | F 54% |
| 98 | 5.02 to 5.33 | −0.07 | 0.18 | 0.945 | F 53% |
| 99 | 5.10 to 5.38 | −0.21 | 0.25 | 0.943 | As 43% |
| 100 | 5.14 to 5.53 | −0.04 | 0.27 | 0.941 | F 74% |
| 101 | 5.37 to 5.57 | −0.03 | 0.23 | 0.939 | F 50% |
| 102 | 5.51 to 5.69 | −0.22 | 0.05 | 0.936 | F 71% |
| 103 | 5.64 to 5.75 | 0.07 | 0.24 | 0.934 | As 40% |
| 104 | 5.66 to 5.97 | 0.27 | 0.29 | 0.930 | As 44% |
| 105 | 5.70 to 6.26 | 0.41 | 0.49 | 0.927 | F 33% |
| 106 | 5.74 to 6.32 | 0.36 | 0.46 | 0.925 | As 47% |
| 107 | 5.98 to 6.38 | 0.60 | 0.25 | 0.923 | As 49% |
| 108 | 6.09 to 6.39 | 0.79 | 0.19 | 0.921 | Mn 45% |
| 109 | 6.14 to 6.45 | 0.76 | 0.16 | 0.920 | Mn 46% |
| 110 | 6.20 to 6.70 | 0.95 | 0.60 | 0.918 | Mn 52% |
| 111 | 6.28 to 6.78 | 0.88 | 0.36 | 0.916 | As 39% |
| 112 | 6.31 to 6.93 | 0.90 | 0.33 | 0.914 | As 39% |
| 113 | 6.45 to 6.99 | 0.97 | 0.29 | 0.912 | As 41% |
| 114 | 6.46 to 7.13 | 0.84 | 0.53 | 0.909 | As 43% |
| 115 | 7.05 to 7.78 | −0.45 | 0.43 | 0.891 | F 58% |
| 116 | 7.11 to 7.88 | 0.47 | 0.22 | 0.889 | F 62% |
| 117 | 7.28 to 7.96 | 0.19 | 0.08 | 0.886 | F 66% |
| 118 | 7.48 to 8.06 | −0.07 | 0.25 | 0.883 | F 64% |
| 119 | 7.62 to 8.56 | −0.01 | 0.09 | 0.872 | F 72% |
| 120 | 7.82 to 8.67 | 0.26 | 0.09 | 0.867 | F 68% |
| 121 | 9.81 to 11.27 | 1.92 | 0.48 | 0.789 | F 86% |
| 122 | 10.18 to 11.41 | 2.11 | 0.41 | 0.781 | F 86% |
| 123 | 10.23 to 11.46 | 1.98 | 0.34 | 0.779 | F 86% |
| 124 | 11.54 to 11.75 | 1.61 | 0.15 | 0.754 | F 94% |
| 125 | 11.54 to 11.85 | 1.80 | 0.18 | 0.751 | F 93% |
| 126 | 11.59 to 11.90 | 1.71 | 0.17 | 0.749 | F 93% |

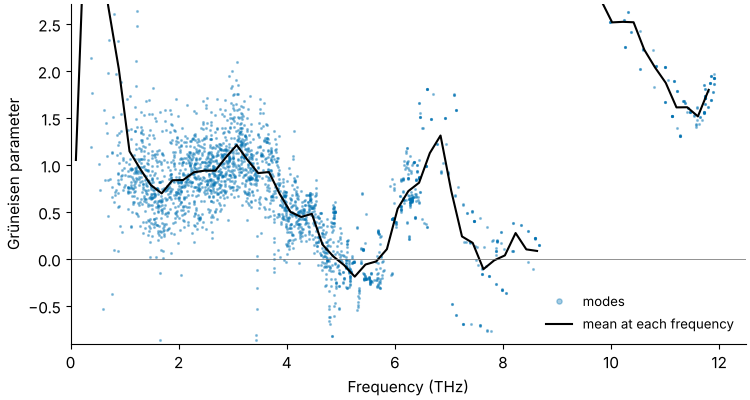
The volume Grüneisen parameters of 2,500 modes of S5 picked at random from the mesh, of which 18 lie outside the plot. A positive one softens as the crystal swells. Modes with a negative one hold 9.8% of the heat capacity at 300 K.

#### Expansion to first order

Warming at a fixed cell builds up a thermal pressure, positive in compression, whose slope with temperature is Σ c·γᵢ/V over the modes, where c is a mode's heat capacity. Letting the cell yield turns that into α = S·Σ c·γ/V. At 300 K, Cv = 2.8739 k per atom and V = 25.929 Å³ per atom, so Cv/V = 1.5303 MPa/K.

| Direction | γ, weighted by heat capacity | Thermal pressure's slope (MPa/K) | α (10⁻⁶/K) |
| --- | --- | --- | --- |
| xx | 0.755 | 1.155 | 3.37 |
| yy | 0.819 | 1.254 | 14.15 |
| zz | 0.866 | 1.326 | 23.01 |
| yz | 0.140 | 0.214 | 31.62 |
| xz | 0.119 | 0.181 | 3.43 |
| xy | −0.086 | −0.132 | −8.05 |

The first three add up to a volume coefficient of 40.5×10⁻⁶/K, and the shears are engineering strains. The tensor's principal values are −1.5, 7.0, 35.0×10⁻⁶/K. Zero-point motion alone swells the static cell by 0.30% in volume. The heat capacity at constant pressure adds T·V·α·C·α, which is 0.0341 k per atom at 300 K.

| T (K) | γ = αBV/Cv | α along a (10⁻⁶/K) | along b | along c | α volume | Volume over the static one (%) | Cp (J/(K mol of atoms)) |
| --- | --- | --- | --- | --- | --- | --- | --- |
| 30 | 1.421 | −1.77 | 3.73 | 8.02 | 16.23 | 0.317 | 5.942 |
| 40 | 1.266 | −1.55 | 5.21 | 10.05 | 21.45 | 0.336 | 8.817 |
| 50 | 1.169 | −1.30 | 6.59 | 11.49 | 25.39 | 0.359 | 11.314 |
| 75 | 1.034 | −0.78 | 9.31 | 13.48 | 31.41 | 0.431 | 15.844 |
| 100 | 0.970 | −0.19 | 11.04 | 14.29 | 34.62 | 0.514 | 18.620 |
| 125 | 0.936 | 0.50 | 12.08 | 14.59 | 36.54 | 0.603 | 20.381 |
| 150 | 0.917 | 1.16 | 12.72 | 14.67 | 37.80 | 0.696 | 21.551 |
| 200 | 0.897 | 2.21 | 13.38 | 14.60 | 39.27 | 0.889 | 22.945 |
| 250 | 0.887 | 2.90 | 13.69 | 14.49 | 40.07 | 1.088 | 23.710 |
| 300 | 0.882 | 3.36 | 13.86 | 14.39 | 40.53 | 1.289 | 24.179 |
| 350 | 0.878 | 3.67 | 13.96 | 14.33 | 40.83 | 1.493 | 24.494 |
| 400 | 0.876 | 3.88 | 14.02 | 14.27 | 41.03 | 1.698 | 24.721 |
| 450 | 0.875 | 4.04 | 14.06 | 14.24 | 41.17 | 1.903 | 24.895 |
| 500 | 0.874 | 4.15 | 14.09 | 14.21 | 41.27 | 2.109 | 25.034 |
| 600 | 0.872 | 4.30 | 14.13 | 14.17 | 41.41 | 2.523 | 25.253 |
| 700 | 0.872 | 4.40 | 14.16 | 14.15 | 41.49 | 2.937 | 25.425 |
| 800 | 0.871 | 4.46 | 14.17 | 14.13 | 41.54 | 3.352 | 25.571 |

Under 30 K the mesh is too coarse for the few modes that count. By 900 K the strain from warming has passed 1.7% in the mean or 3% in one direction, and a theory of first order gives no value.

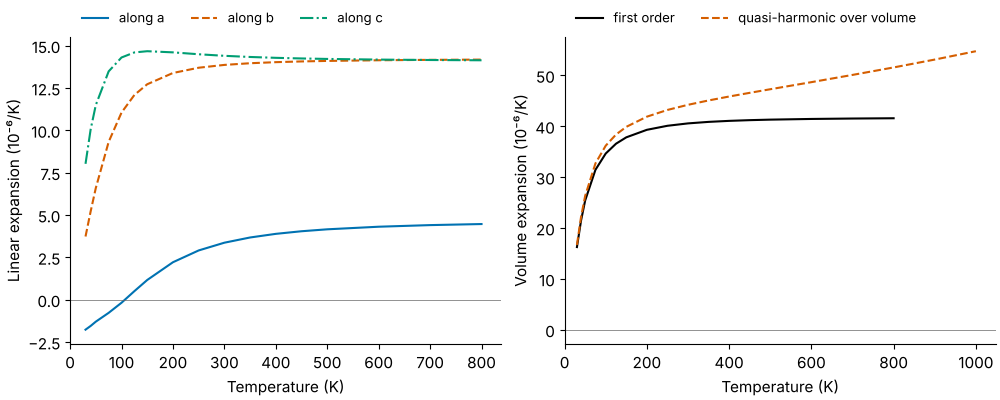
The coefficients of thermal expansion of S5, along the conventional cell's axes to first order (left) and of its volume (right). The first-order curves end before the strain from warming passes 1.7% in the mean or 3% in one direction. The quasi-harmonic curve ends where its least free energy leaves the volumes in the fit, or at 1,000 K.

#### The quasi-harmonic approximation over volume

At each of these volumes the cell's shape and the atoms were relaxed in the static potential, and the phonons were calculated again. Energies are in meV per atom, the static one being measured from the static minimum.

| Change (%) | Volume (Å³/atom) | Static energy | Static pressure (GPa) | Lowest mode (THz) | Mean (THz) | Phonons' free energy at 0 K | 300 K | 600 K | 900 K | In the fit |
| --- | --- | --- | --- | --- | --- | --- | --- | --- | --- | --- |
| −3.5 | 25.021 | 3.59 | 1.331 | 0.12 | 4.005 | 24.84 | −46.54 | −203.29 | −400.03 | yes |
| −2.0 | 25.410 | 1.13 | 0.714 | 0.12 | 3.960 | 24.56 | −47.71 | −205.58 | −403.46 | yes |
| −1.0 | 25.669 | 0.28 | 0.343 | 0.12 | 3.934 | 24.40 | −48.40 | −206.92 | −405.45 | yes |
| 0.0 | 25.929 | 0.00 | 0.000 | 0.12 | 3.910 | 24.25 | −49.03 | −208.15 | −407.29 | yes |
| 1.0 | 26.188 | 0.26 | −0.320 | 0.13 | 3.884 | 24.09 | −49.73 | −209.54 | −409.36 | yes |
| 2.0 | 26.447 | 1.02 | −0.613 | 0.13 | 3.857 | 23.93 | −50.46 | −210.95 | −411.48 | yes |
| 3.5 | 26.836 | 3.00 | −1.004 | 0.12 | 3.823 | 23.71 | −51.45 | −212.90 | −414.39 | yes |
| 5.0 | 27.225 | 5.85 | −1.340 | 0.11 | 3.791 | 23.52 | −52.47 | −214.92 | −417.41 | yes |
| 7.0 | 27.744 | 10.80 | −1.700 | 0.15i | 3.754 | 23.29 | −53.73 | −217.39 | −421.09 | no |
| 9.5 | 28.392 | 18.32 | −1.987 | 0.35i | 3.719 | 23.07 | −54.85 | −219.41 | −423.93 | no |

Modes that are imaginary or under 0.1 THz are left out of the sums, and take their entropy with them. So the fit uses the longest run of volumes round the static one in which a real lowest mode keeps a third of its frequency, the share that is left out changes by under 0.05%, the cell relaxed, and the results lie on smooth curves.

The static energy is fitted by a third-order Birch–Murnaghan curve, which gives the calculated pressures within 0.02 GPa, and the phonons' free energy by a parabola, which misses it at 300 K by at most 0.059 meV per atom. Their sum F is least at the equilibrium volume. There B = V·∂²F/∂V², α = (∂s/∂V)/B with s the entropy, and Cp = Cv + T·V·B·α².

| T (K) | Volume (Å³/atom) | B (GPa) | α volume (10⁻⁶/K) | The same to first order | Cp (J/(K mol of atoms)) |
| --- | --- | --- | --- | --- | --- |
| 0 | 26.0052 | 32.6 | 0.0 | 0.0 | 0.000 |
| 50 | 26.0217 | 32.5 | 26.3 | 25.4 | 11.346 |
| 75 | 26.0416 | 32.3 | 32.7 | 31.4 | 15.869 |
| 100 | 26.0641 | 32.1 | 36.2 | 34.6 | 18.639 |
| 125 | 26.0884 | 31.9 | 38.3 | 36.5 | 20.397 |
| 150 | 26.1137 | 31.7 | 39.9 | 37.8 | 21.564 |
| 200 | 26.1672 | 31.2 | 41.9 | 39.3 | 22.956 |
| 250 | 26.2228 | 30.8 | 43.2 | 40.1 | 23.721 |
| 300 | 26.2801 | 30.4 | 44.2 | 40.5 | 24.192 |
| 350 | 26.3391 | 29.9 | 45.0 | 40.8 | 24.510 |
| 400 | 26.3991 | 29.5 | 45.8 | 41.0 | 24.742 |
| 450 | 26.4597 | 29.1 | 46.5 | 41.2 | 24.922 |
| 500 | 26.5220 | 28.6 | 47.2 | 41.3 | 25.069 |
| 600 | 26.6493 | 27.8 | 48.6 | 41.4 | 25.308 |
| 700 | 26.7815 | 26.9 | 50.1 | 41.5 | 25.508 |
| 800 | 26.9176 | 26.0 | 51.5 | 41.5 | 25.689 |
| 900 | 27.0587 | 25.2 | 53.1 | none | 25.864 |
| 1000 | 27.2052 | 24.3 | 54.7 | none | 26.039 |

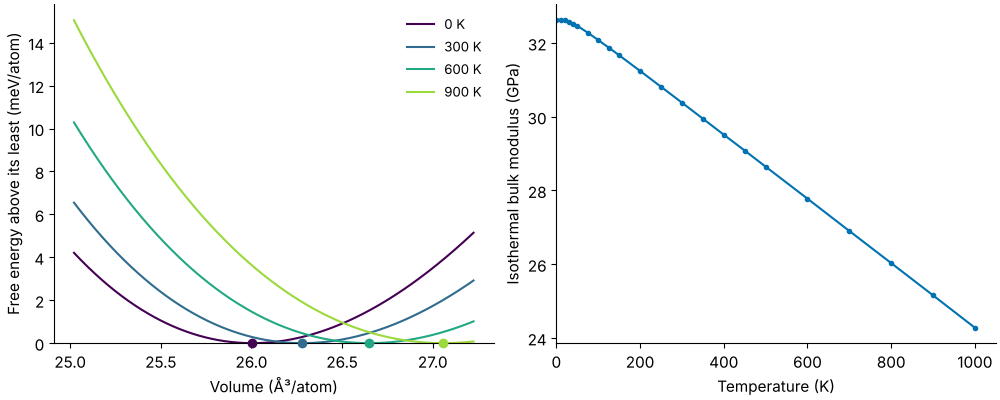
The fitted quasi-harmonic free energy of S5 against volume, each curve measured from its own lowest value, with a dot on each minimum that lies inside the range (left). The bulk modulus is the curvature at the minimum (right).

#### Error bars

The first-order calculation was repeated with a supercell of 168 atoms, a mesh of 14×4×2 and strains of ±1.0%. Its lowest mode is 0.42i THz. At 300 K the two runs give the following.

| Run | α along a (10⁻⁶/K) | along b | along c | α volume | γ = αBV/Cv | Static B (GPa) | Cp (J/(K mol of atoms)) | Entropy (J/(K mol of atoms)) |
| --- | --- | --- | --- | --- | --- | --- | --- | --- |
| Main | 3.36 | 13.86 | 14.39 | 40.53 | 0.88 | 33.28 | 24.18 | 41.81 |
| Repeated | 5.28 | 13.54 | 15.94 | 43.31 | 0.94 | 33.20 | 24.15 | 41.67 |

The fit over volume was repeated without an outer volume.

| Fit | B (GPa) | α volume (10⁻⁶/K) |
| --- | --- | --- |
| All volumes | 30.38 | 44.19 |
| Without the smallest | 29.88 | 44.51 |
| Without the largest | 30.81 | 43.14 |

The potential was tested against r²SCAN+rVV10 (with 3 of the cell's spins up and 3 down, and U = 1.90 eV on Mn, from the calculation of U) in a cell of 42 atoms of S5, at rest and with every atom moved at random by about 0.06 Å along each axis, one way and then the opposite way. The part of the forces that changes sign is harmonic, and the part that keeps its sign is anharmonic.

| Part | DFT's rms force (eV/Å) | The potential's over DFT's, by least squares | Rms miss |
| --- | --- | --- | --- |
| Harmonic | 0.3237 | 0.99 | 6% |
| Anharmonic | 0.0577 | 1.00 | 11% |

Scaling each set of constants to match DFT gives a further row. The expansion goes as the cubic constants over the square of the harmonic ones, γ as their plain ratio, B as the harmonic ones, and the entropy as −1.5R times their logarithm.

| Value | Source | Arithmetic | Change |
| --- | --- | --- | --- |
| Volume expansion, first order (10⁻⁶/K) | supercell, mesh and strain | 43.31 − 40.53 | 2.78 |
| Volume expansion, first order (10⁻⁶/K) | the two theories | 44.19 − 40.53 | 3.66 |
| Volume expansion, first order (10⁻⁶/K) | the overall force ratio to DFT | 40.53 × (0.99²/1.00 − 1) | −0.81 |
| Volume expansion, quasi-harmonic over volume (10⁻⁶/K) | the two theories | 40.53 − 44.19 | −3.66 |
| Volume expansion, quasi-harmonic over volume (10⁻⁶/K) | the fit's range | 43.14 − 44.19 | −1.05 |
| Volume expansion, quasi-harmonic over volume (10⁻⁶/K) | the overall force ratio to DFT | 44.19 × (0.99²/1.00 − 1) | −0.88 |
| Grüneisen parameter, αBV/Cv | supercell, mesh and strain | 0.94 − 0.88 | 0.06 |
| Grüneisen parameter, αBV/Cv | the two theories | 3.66 × 0.0217, which is BV/Cv in 10⁶ K | 0.08 |
| Grüneisen parameter, αBV/Cv | the overall force ratio to DFT | 0.88 × (0.99/1.00 − 1) | −0.01 |
| Cp (J/(K mol of atoms)) | supercell, mesh and strain | 24.15 − 24.18 | −0.03 |
| Cp (J/(K mol of atoms)) | the expansion's bar | 2 × 4.67/43.61 × 0.28, which is Cp − Cv; 43.61 is the sum of the principal expansions without their signs | 0.06 |
| Vibrational entropy (J/(K mol of atoms)) | supercell, mesh and strain | 41.67 − 41.81 | −0.14 |
| Vibrational entropy (J/(K mol of atoms)) | the overall force ratio to DFT | 1.5R × ln 0.99 | −0.13 |
| Static bulk modulus (GPa) | supercell, mesh and strain | 33.20 − 33.28 | −0.08 |
| Static bulk modulus (GPa) | the overall force ratio to DFT | 33.28 × (1/0.99 − 1) | 0.34 |
| Bulk modulus, quasi-harmonic over volume (GPa) | the fit's range | 29.88 − 30.38 | −0.50 |
| Bulk modulus, quasi-harmonic over volume (GPa) | the overall force ratio to DFT | 30.38 × (1/0.99 − 1) | 0.31 |

A value's bar is the root of the sum of the squares of its changes, and at least one in the last place that is printed.

### The polymorph's values

| At 300 K | Value | Error bar | The bar covers |
| --- | --- | --- | --- |
| Volume expansion, first order (10⁻⁶/K) | 40.5 | ±4.7 | supercell, mesh and strain; the two theories; the overall force ratio to DFT |
| Volume expansion, quasi-harmonic over volume (10⁻⁶/K) | 44.2 | ±3.9 | the two theories; the fit's range; the overall force ratio to DFT |
| Grüneisen parameter, αBV/Cv | 0.88 | ±0.10 | supercell, mesh and strain; the two theories; the overall force ratio to DFT |
| Cp (J/(K mol of atoms)) | 24.18 | ±0.07 | supercell, mesh and strain; the expansion's bar |
| Vibrational entropy (J/(K mol of atoms)) | 41.81 | ±0.19 | supercell, mesh and strain; the overall force ratio to DFT |
| Static bulk modulus (GPa) | 33.3 | ±0.3 | supercell, mesh and strain; the overall force ratio to DFT |
| Bulk modulus, quasi-harmonic over volume (GPa) | 30.4 | ±0.6 | the fit's range; the overall force ratio to DFT |
| Cp (J/(g K)) | 0.257 | ±0.001 | supercell, mesh and strain; the expansion's bar |
| Debye temperature of the hot limit, from the mean square frequency (K) | 285 | not calculated | nothing |

The linear expansion of S5 at 300 K, to first order and in 10⁻⁶/K, is:

| Run | Along a | Along b | Along c | Least principal value | Middle | Greatest |
| --- | --- | --- | --- | --- | --- | --- |
| Main | 3.4 | 13.9 | 14.4 | −1.5 | 7.0 | 35.0 |
| Repeated with other settings | 5.3 | 13.5 | 15.9 | −0.8 | 9.2 | 34.8 |

As a test, six supercells were drawn from the harmonic phonons' own distribution of displacements, with zero-point motion. This is the rms force that the harmonic constants miss in them, as a share of the whole, at the first of 100, 300 and 600 K where it passes 40%. A large share need not shift an element's mean frequency much.

| T (K) | All atoms of S5 | F | Mn | As | Te |
| --- | --- | --- | --- | --- | --- |
| 300 | 51% | 32% | 37% | 65% | 52% |

No bar covers anharmonicity beyond the quasi-harmonic level or the functional's error. The test against DFT enters only as overall ratios of the forces in a fixed cell, and strains nothing, so the potential's error can be far over these bars, most of all in the bulk modulus. The potential has no spins, so magnetic order, its heat capacity and its coupling to the lattice are left out. In S5 51% of the rms force at 300 K isn't harmonic, so its values at that temperature and above are rough. No separate long-range electric term is added to the phonons, so the splitting of longitudinal from transverse optical modes is missing at Γ and rough near it. Values above room temperature assume that the phase survives. The electrons' heat capacity is left out.

## Inelastic neutron scattering of polymorph S5

The phonons here are calculated in the learned interatomic potential that was used for the structure search.

A neutron that creates a phonon loses that phonon's energy, so the scattering at each momentum transfer Q maps the spectrum. For one mode of angular frequency ω and eigenvector e, the strength is |Σ b·exp(−Q·U·Q/2)·(Q·e)/√m|²·(n + 1)·ħ/(2ω). Σ runs over the primitive cell's N atoms, b is the natural element's coherent scattering length in pymatgen's table, U the atom's mean square displacement, m its mass and n the mode's occupation. The dynamical matrix is taken at Q with the atoms' positions in its phases, so e already holds the phase factor through which the atoms interfere. S(Q, E) is the sum of the strengths in an energy bin, averaged over the directions of Q, and divided by N and by the bin's width. Modes under 0.1 THz are left out.

### Polymorph S5

The phonons are the learned potential's, from a supercell of 252 atoms. In each of 40 shells of Q, 0.25 1/Å thick, 100 vectors were drawn at random. The table gives S(Q, E) in thousandths of fm² per meV and atom, averaged over ranges of Q in 1/Å. Empty rows are skipped. Below the optical modes the scattering comes from few of the vectors, and is the least sure. Warming fills the low modes, but its thermal factor also weakens every one-phonon line, so the warm spectrum can lie under the cold one at high energies.

| Energy (meV) | 20 K, Q 0 to 2 | 20 K, Q 2 to 4 | 20 K, Q 4 to 6 | 20 K, Q 6 to 8 | 20 K, Q 8 to 10 | 300 K, Q 2 to 10 |
| --- | --- | --- | --- | --- | --- | --- |
| 0.0 to 1.3 | 0.6 | 16.3 | 28.5 | 70.3 | 77.0 | 270.9 |
| 1.3 to 2.6 | 2.1 | 37.4 | 91.6 | 135.5 | 235.8 | 477.9 |
| 2.6 to 3.8 | 2.2 | 31.7 | 79.6 | 139.9 | 235.7 | 388.9 |
| 3.8 to 5.1 | 3.1 | 43.3 | 101.2 | 188.0 | 289.2 | 410.4 |
| 5.1 to 6.4 | 4.5 | 52.1 | 127.3 | 230.5 | 364.8 | 426.6 |
| 6.4 to 7.7 | 4.7 | 45.9 | 115.8 | 214.0 | 318.9 | 334.8 |
| 7.7 to 9.0 | 4.8 | 38.6 | 99.4 | 183.8 | 273.3 | 258.0 |
| 9.0 to 10.2 | 4.6 | 32.1 | 85.2 | 150.6 | 226.2 | 191.5 |
| 10.2 to 11.5 | 4.2 | 29.2 | 79.7 | 139.3 | 206.7 | 161.1 |
| 11.5 to 12.8 | 3.9 | 25.5 | 66.4 | 121.1 | 181.4 | 128.9 |
| 12.8 to 14.1 | 3.4 | 20.8 | 54.7 | 94.8 | 151.7 | 97.5 |
| 14.1 to 15.4 | 2.5 | 14.8 | 39.3 | 71.0 | 108.8 | 63.1 |
| 15.4 to 16.6 | 2.6 | 16.2 | 46.1 | 80.6 | 120.8 | 68.3 |
| 16.6 to 17.9 | 2.7 | 14.1 | 40.4 | 72.1 | 104.5 | 57.3 |
| 17.9 to 19.2 | 2.3 | 12.6 | 33.3 | 60.7 | 91.9 | 47.5 |
| 19.2 to 20.5 | 2.9 | 18.4 | 45.9 | 86.0 | 126.9 | 62.9 |
| 20.5 to 21.8 | 3.3 | 23.8 | 59.0 | 106.6 | 146.4 | 76.2 |
| 21.8 to 23.0 | 2.7 | 14.5 | 40.5 | 75.4 | 95.2 | 49.7 |
| 23.0 to 24.3 | 2.9 | 12.8 | 32.7 | 58.6 | 82.5 | 38.4 |
| 24.3 to 25.6 | 1.3 | 5.3 | 15.1 | 27.7 | 43.6 | 18.2 |
| 25.6 to 26.9 | 2.4 | 12.3 | 35.0 | 62.4 | 95.1 | 41.5 |
| 26.9 to 28.2 | 0.4 | 4.4 | 11.8 | 18.9 | 27.7 | 13.0 |
| 28.2 to 29.4 | 0.3 | 4.3 | 10.6 | 16.3 | 22.5 | 11.2 |
| 29.4 to 30.7 | 0.4 | 4.9 | 12.2 | 19.4 | 31.1 | 13.4 |
| 30.7 to 32.0 | 0.7 | 7.0 | 18.3 | 31.5 | 46.4 | 20.2 |
| 32.0 to 33.3 | 1.0 | 8.3 | 18.5 | 35.0 | 53.9 | 22.0 |
| 33.3 to 34.6 | 0.2 | 2.4 | 6.5 | 11.4 | 16.0 | 6.8 |
| 34.6 to 35.8 | 0.4 | 2.8 | 5.9 | 12.3 | 19.2 | 7.3 |
| 35.8 to 37.1 | 0.0 | 0.2 | 0.4 | 1.0 | 1.2 | 0.5 |
| 39.7 to 41.0 | 0.0 | 0.5 | 0.9 | 1.8 | 3.0 | 1.1 |
| 41.0 to 42.2 | 0.1 | 0.9 | 1.7 | 3.9 | 6.0 | 2.3 |
| 42.2 to 43.5 | 0.2 | 2.4 | 4.7 | 8.5 | 12.3 | 5.3 |
| 43.5 to 44.8 | 0.2 | 1.7 | 4.2 | 7.8 | 9.9 | 4.4 |
| 44.8 to 46.1 | 0.3 | 1.8 | 5.5 | 10.6 | 14.7 | 5.9 |
| 46.1 to 47.4 | 0.7 | 3.8 | 10.7 | 16.4 | 23.0 | 9.8 |
| 47.4 to 48.6 | 1.3 | 7.0 | 18.2 | 31.3 | 47.8 | 18.6 |
| 48.6 to 49.9 | 0.9 | 4.7 | 10.0 | 20.4 | 32.9 | 12.1 |

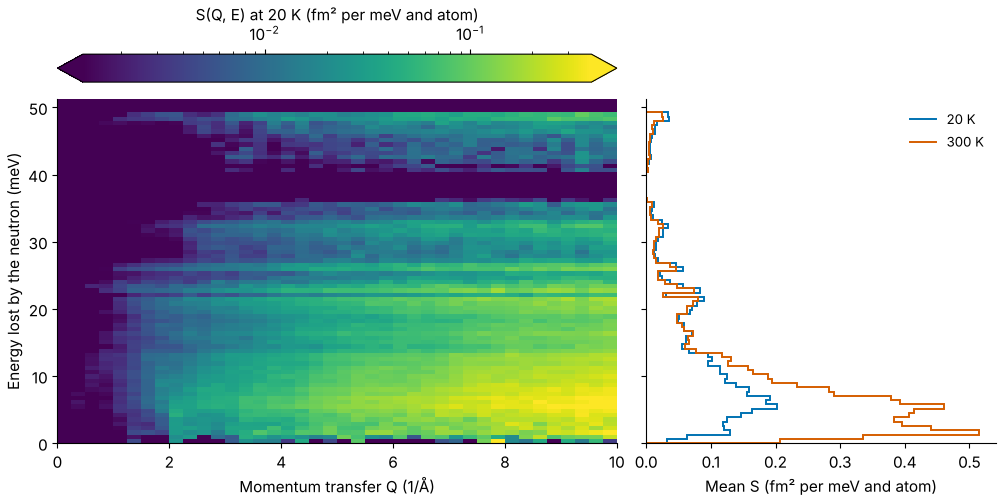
The coherent one-phonon scattering by a powder of S5 at 20 K (left, on a logarithmic scale), and its mean over Q from 2 to 10 1/Å at two temperatures (right). The speckle comes from sampling 100 vectors in each shell of Q.

These are the peaks of the mean spectrum at 20 K. A peak is a bin, 0.64 meV wide, that stands over three combined standard errors above the dip between it and any higher one. The search starts after the first bin that lies wholly above 0.1 THz, and at most the ten highest are listed.

| Energy (meV) | THz | S (fm² per meV and atom) | Standard error of S over ten batches of directions |
| --- | --- | --- | --- |
| 5.4 | 1.32 | 0.2024 | ±0.0028 |
| 12.5 | 3.02 | 0.1021 | ±0.0013 |
| 16.3 | 3.95 | 0.0705 | ±0.0013 |
| 21.4 | 5.18 | 0.0889 | ±0.0019 |
| 22.7 | 5.49 | 0.0828 | ±0.0026 |
| 25.9 | 6.27 | 0.0568 | ±0.0014 |
| 32.3 | 7.81 | 0.0340 | ±0.0012 |
| 35.5 | 8.59 | 0.0113 | ±0.0008 |
| 40.6 | 9.83 | 0.0031 | ±0.0003 |
| 48.3 | 11.68 | 0.0356 | ±0.0012 |

### Limits

As a test, six supercells were drawn from the harmonic phonons' own distribution of displacements, with zero-point motion. This is the rms force that the harmonic constants miss in them, as a share of the whole, at the first of 100, 300 and 600 K where it passes 40%. A large share need not shift an element's mean frequency much.

| T (K) | All atoms of S5 | F | Mn | As | Te |
| --- | --- | --- | --- | --- | --- |
| 300 | 51% | 32% | 37% | 65% | 52% |

The bars cover the sampling alone. Incoherent scattering, absorption, scattering by several phonons and the modes' widths are left out, as is which Q and E an instrument can reach. In S5 51% of the rms force at 300 K isn't harmonic, so its values at that temperature and above are rough. No separate long-range electric term is added to the phonons, so the splitting of longitudinal from transverse optical modes is missing at Γ and rough near it. The potential has no spins, and magnetic scattering is left out.

## Powder patterns and thermal motion of polymorph S5

DFT here is VASP in r²SCAN+rVV10.

The phonons here are calculated in the learned interatomic potential that was used for the structure search.

A powder pattern is how a laboratory would recognise the phase. The lines' places follow from the cell by Bragg's law, λ = 2d sin θ, and their strengths from the structure factor F = Σ f·exp(−2π² g·U·g)·exp(2πi g·r), summed over the atoms. Here g is the reciprocal vector of length 1/d, r an atom's place, U its tensor of mean square displacements, and f its scattering strength. For X-rays f starts at the atomic number and falls with sin θ/λ, and for neutrons it's a fixed length, which doesn't grow with the atomic number. Both come from standard tables for neutral, natural atoms. The wavelength is set to λ = 1.5406 Å (copper Kα₁) throughout.

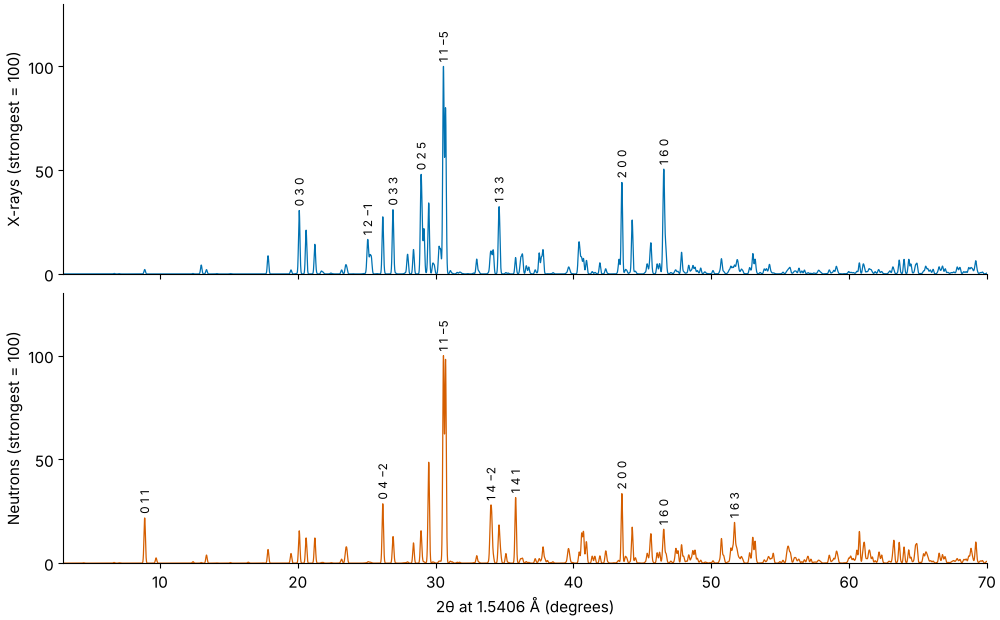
The calculated powder pattern of S5, for X-rays (top) and neutrons (bottom). Lines are given a full width of 0.12°, and some strong peaks are labelled, in the conventional cell of S5, by the reflection that adds the most at their top.

### Polymorph S5

DFT's static cell, in P1, has a = 4.148, b = 13.602 and c = 20.389 Å, with α = 104.9°, β = 90.2° and γ = 90.0°. The thermal strain comes from the learned potential's phonons in twelve strained cells. To first order it is the elastic compliance times Σ E·γ/V, where E is a mode's energy with its zero-point part, γ its Grüneisen tensor and V the volume. At 300 K that gives 0.18%, 0.44% and 0.41% along a, b and c. The cell then has a = 4.156, b = 13.662 and c = 20.474 Å, with α = 104.3°, β = 90.3° and γ = 89.9°, which is 1.3% larger in volume. The fractional coordinates are left as DFT's.

#### Thermal motion

An atom of mass m has U = Σ E·e·e*/(m·ω²), averaged over the mesh's wave vectors and summed over the branches, where E is a mode's energy with its zero-point part and e the atom's part of its eigenvector. These come from the learned potential's harmonic phonons, on a mesh of 18×6×4. A finite mesh misses a little of the longest waves' motion. At 300 K the distinct sites have the following, in Å², with B = 8π²U for the mean.

| Element and Wyckoff letter | x | y | z | Least U | Middle | Greatest | Mean U | B |
| --- | --- | --- | --- | --- | --- | --- | --- | --- |
| F a | 0.1397 | 0.6895 | 0.6971 | 0.0095 | 0.0156 | 0.0203 | 0.0151 | 1.20 |
| F a | 0.6453 | 0.6015 | 0.7461 | 0.0095 | 0.0158 | 0.0218 | 0.0157 | 1.24 |
| F a | 0.1513 | 0.0204 | 0.3614 | 0.0098 | 0.0168 | 0.0207 | 0.0157 | 1.24 |
| F a | 0.6558 | 0.9365 | 0.4109 | 0.0098 | 0.0161 | 0.0224 | 0.0161 | 1.27 |
| F a | 0.1605 | 0.3619 | 0.0279 | 0.0094 | 0.0161 | 0.0207 | 0.0154 | 1.22 |
| F a | 0.6563 | 0.2738 | 0.0765 | 0.0092 | 0.0160 | 0.0210 | 0.0154 | 1.22 |
| Mn a | 0.6421 | 0.7066 | 0.6813 | 0.0096 | 0.0138 | 0.0204 | 0.0146 | 1.15 |
| Mn a | 0.1454 | 0.5920 | 0.7652 | 0.0095 | 0.0132 | 0.0302 | 0.0177 | 1.39 |
| Mn a | 0.6523 | 0.0325 | 0.3412 | 0.0097 | 0.0146 | 0.0213 | 0.0152 | 1.20 |
| Mn a | 0.1578 | 0.9197 | 0.4295 | 0.0099 | 0.0140 | 0.0291 | 0.0177 | 1.39 |
| Mn a | 0.6600 | 0.3752 | 0.0087 | 0.0095 | 0.0142 | 0.0244 | 0.0160 | 1.26 |
| Mn a | 0.1571 | 0.2540 | 0.0909 | 0.0093 | 0.0146 | 0.0225 | 0.0155 | 1.22 |
| As a | 0.1499 | 0.9294 | 0.7215 | 0.0113 | 0.0128 | 0.0169 | 0.0137 | 1.08 |
| As a | 0.6287 | 0.1290 | 0.6454 | 0.0140 | 0.0238 | 0.0408 | 0.0262 | 2.07 |
| As a | 0.1584 | 0.2594 | 0.3823 | 0.0131 | 0.0149 | 0.0176 | 0.0152 | 1.20 |
| As a | 0.6959 | 0.4673 | 0.3201 | 0.0152 | 0.0182 | 0.0235 | 0.0189 | 1.50 |
| As a | 0.1817 | 0.8170 | 0.0878 | 0.0134 | 0.0151 | 0.0182 | 0.0156 | 1.23 |
| As a | 0.6865 | 0.8141 | 0.0077 | 0.0134 | 0.0160 | 0.0185 | 0.0159 | 1.26 |
| Te a | 0.5810 | 0.8675 | 0.6133 | 0.0116 | 0.0150 | 0.0190 | 0.0152 | 1.20 |
| Te a | 0.1576 | 0.7728 | 0.8760 | 0.0121 | 0.0137 | 0.0219 | 0.0159 | 1.26 |
| Te a | 0.1702 | 0.1258 | 0.7423 | 0.0116 | 0.0139 | 0.0162 | 0.0139 | 1.10 |
| Te a | 0.6460 | 0.5409 | 0.5639 | 0.0126 | 0.0132 | 0.0218 | 0.0159 | 1.26 |
| Te a | 0.1457 | 0.4331 | 0.6206 | 0.0126 | 0.0155 | 0.0240 | 0.0173 | 1.37 |
| Te a | 0.6794 | 0.6661 | 0.3676 | 0.0131 | 0.0152 | 0.0171 | 0.0151 | 1.19 |
| Te a | 0.1295 | 0.7762 | 0.5079 | 0.0131 | 0.0154 | 0.0182 | 0.0156 | 1.23 |
| Te a | 0.6054 | 0.8720 | 0.8064 | 0.0127 | 0.0139 | 0.0181 | 0.0149 | 1.18 |
| Te a | 0.6022 | 0.1914 | 0.2688 | 0.0139 | 0.0157 | 0.0580 | 0.0292 | 2.31 |
| Te a | 0.1656 | 0.1092 | 0.5387 | 0.0111 | 0.0130 | 0.0188 | 0.0143 | 1.13 |
| Te a | 0.1681 | 0.4581 | 0.4115 | 0.0126 | 0.0137 | 0.0198 | 0.0154 | 1.21 |
| Te a | 0.6747 | 0.8620 | 0.2258 | 0.0126 | 0.0135 | 0.0195 | 0.0152 | 1.20 |
| Te a | 0.1597 | 0.7599 | 0.2883 | 0.0119 | 0.0139 | 0.0207 | 0.0155 | 1.22 |
| Te a | 0.6719 | 0.0121 | 0.0375 | 0.0121 | 0.0129 | 0.0170 | 0.0140 | 1.11 |
| Te a | 0.1251 | 0.1031 | 0.1659 | 0.0125 | 0.0176 | 0.0279 | 0.0193 | 1.53 |
| Te a | 0.6184 | 0.2134 | 0.4637 | 0.0134 | 0.0143 | 0.0526 | 0.0268 | 2.12 |
| Te a | 0.6607 | 0.5233 | 0.9271 | 0.0131 | 0.0159 | 0.0242 | 0.0177 | 1.40 |
| Te a | 0.1601 | 0.4382 | 0.2051 | 0.0108 | 0.0117 | 0.0178 | 0.0134 | 1.06 |
| Te a | 0.1683 | 0.6191 | 0.0552 | 0.0116 | 0.0124 | 0.0159 | 0.0133 | 1.05 |
| Te a | 0.6737 | 0.2034 | 0.8942 | 0.0127 | 0.0135 | 0.0245 | 0.0169 | 1.33 |
| Te a | 0.1513 | 0.1005 | 0.9542 | 0.0124 | 0.0145 | 0.0227 | 0.0165 | 1.30 |
| Te a | 0.6470 | 0.3312 | 0.6962 | 0.0130 | 0.0138 | 0.0179 | 0.0149 | 1.18 |
| Te a | 0.1658 | 0.4277 | 0.8296 | 0.0130 | 0.0167 | 0.0265 | 0.0187 | 1.48 |
| Te a | 0.6723 | 0.5406 | 0.1410 | 0.0125 | 0.0153 | 0.0212 | 0.0163 | 1.29 |

| T (K) | Mean U of F | Mean U of Mn | Mean U of As | Mean U of Te |
| --- | --- | --- | --- | --- |
| 0 | 0.0043 | 0.0026 | 0.0023 | 0.0019 |
| 100 | 0.0067 | 0.0060 | 0.0063 | 0.0058 |
| 200 | 0.0109 | 0.0109 | 0.0119 | 0.0112 |
| 300 | 0.0156 | 0.0161 | 0.0176 | 0.0167 |
| 400 | 0.0204 | 0.0213 | 0.0233 | 0.0222 |
| 600 | 0.0302 | 0.0318 | 0.0349 | 0.0333 |
| 900 | 0.0449 | 0.0476 | 0.0523 | 0.0499 |

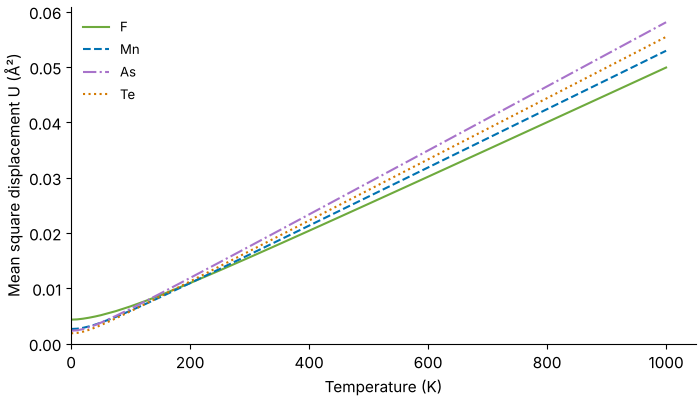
The harmonic mean square displacement along one direction in S5, averaged over directions and over each element's atoms. What remains at 0 K is zero-point motion.

#### The strongest X-ray line, worked through

For 1 −1 5, d = 2.9075 Å, so 2θ = 30.73° and sin θ/λ = 0.1720 per Å. Each element's sum is over its atoms in the calculated cell of 42, and holds their phases and thermal factors.

| Element | f (electrons) | Sum, real part | Imaginary part |
| --- | --- | --- | --- |
| F | 7.19 | 3.063 | −3.994 |
| Mn | 19.97 | −3.468 | 4.582 |
| As | 27.36 | 2.275 | −4.923 |
| Te | 43.40 | 8.900 | −19.502 |

Adding f times each sum gives |F| = 1002.0 electrons. The line's strength is |F|² times the number of equivalent reflections, 2, times the Lorentz and polarisation factor (1 + cos²2θ)/(sin²θ·cos θ) = 25.7. Neutrons have the same form without the factor 1 + cos²2θ.

#### Lines

From 2θ = 3.1° to 70°, 228 distinct reflections reach 1% of the strongest for X-rays or for neutrons. These are the 150 strongest. Reflections that overlap are listed apart.

| h k l | d (Å) | 2θ (°) | Equivalents | X-ray F (electrons) | X-ray strength (strongest = 100) | Neutron F (fm) | Neutron strength (strongest = 100) |
| --- | --- | --- | --- | --- | --- | --- | --- |
| 0 1 1 | 9.9326 | 8.90 | 2 | 43.1 | 2.4 | 29.2 | 22.0 |
| 0 2 −1 | 6.8043 | 13.00 | 2 | 95.7 | 5.4 | 5.0 | 0.3 |
| 0 0 3 | 6.6119 | 13.38 | 2 | 65.1 | 2.4 | 18.3 | 3.9 |
| 0 2 2 | 4.9663 | 17.85 | 2 | 186.7 | 10.8 | 31.4 | 6.4 |
| 0 2 −4 | 4.5454 | 19.51 | 2 | 95.7 | 2.4 | 29.4 | 4.7 |
| 0 3 0 | 4.4121 | 20.11 | 2 | 399.2 | 38.7 | 55.7 | 16.0 |
| 0 1 4 | 4.3065 | 20.61 | 2 | 340.3 | 26.7 | 50.4 | 12.5 |
| 0 3 −3 | 4.1790 | 21.24 | 2 | 288.2 | 18.0 | 51.7 | 12.4 |
| 1 1 −2 | 3.7864 | 23.48 | 2 | 162.5 | 4.7 | 38.1 | 5.5 |
| 1 −1 2 | 3.7727 | 23.56 | 2 | 136.8 | 3.3 | 40.0 | 6.1 |
| 1 2 −1 | 3.5507 | 25.06 | 2 | 307.1 | 14.5 | 6.0 | 0.1 |
| 1 −2 1 | 3.5425 | 25.12 | 2 | 258.0 | 10.2 | 13.9 | 0.6 |
| 1 0 −3 | 3.5255 | 25.24 | 2 | 251.6 | 9.6 | 8.3 | 0.2 |
| 1 0 3 | 3.5114 | 25.34 | 2 | 245.7 | 9.1 | 4.9 | 0.1 |
| 0 4 −2 | 3.4022 | 26.17 | 2 | 493.0 | 34.1 | 97.2 | 29.3 |
| 0 3 3 | 3.3109 | 26.91 | 2 | 523.9 | 36.3 | 57.4 | 9.7 |
| 0 0 6 | 3.3060 | 26.95 | 2 | 144.4 | 2.7 | 37.2 | 4.1 |
| −1 2 2 | 3.1894 | 27.95 | 2 | 232.2 | 6.6 | 9.3 | 0.2 |
| 1 2 2 | 3.1848 | 27.99 | 2 | 223.2 | 6.1 | 11.1 | 0.3 |
| 0 4 1 | 3.1402 | 28.40 | 2 | 353.6 | 14.7 | 61.4 | 10.0 |
| 0 2 5 | 3.0826 | 28.94 | 2 | 679.3 | 52.2 | 77.9 | 15.5 |
| 1 2 −4 | 3.0744 | 29.02 | 2 | 451.8 | 23.0 | 25.4 | 1.6 |
| 1 −2 4 | 3.0597 | 29.16 | 2 | 490.5 | 26.8 | 16.0 | 0.6 |
| 0 3 −6 | 3.0303 | 29.45 | 2 | 185.1 | 3.7 | 15.5 | 0.6 |
| 1 3 0 | 3.0267 | 29.49 | 2 | 408.8 | 18.2 | 99.1 | 24.3 |
| 1 −3 0 | 3.0235 | 29.52 | 2 | 478.9 | 24.9 | 106.2 | 27.8 |
| −1 1 4 | 2.9957 | 29.80 | 2 | 238.5 | 6.0 | 15.4 | 0.6 |
| 1 1 4 | 2.9851 | 29.91 | 2 | 216.2 | 4.9 | 11.3 | 0.3 |
| 1 3 −3 | 2.9523 | 30.25 | 2 | 373.0 | 14.3 | 17.2 | 0.7 |
| 1 −3 3 | 2.9411 | 30.37 | 2 | 366.1 | 13.7 | 17.9 | 0.8 |
| 0 4 −5 | 2.9220 | 30.57 | 2 | 508.3 | 26.0 | 34.8 | 2.8 |
| 1 1 −5 | 2.9218 | 30.57 | 2 | 988.5 | 98.4 | 206.6 | 98.7 |
| 1 −1 5 | 2.9075 | 30.73 | 2 | 1002.0 | 100.0 | 209.0 | 100.0 |
| 0 5 −1 | 2.7136 | 32.98 | 2 | 311.7 | 8.3 | 40.1 | 3.2 |
| 1 4 −2 | 2.6359 | 33.98 | 2 | 349.3 | 9.8 | 105.8 | 21.2 |
| 1 −4 2 | 2.6291 | 34.07 | 2 | 322.3 | 8.3 | 103.4 | 20.2 |
| 0 5 −4 | 2.6205 | 34.19 | 2 | 420.8 | 14.0 | 42.2 | 3.3 |
| 1 0 −6 | 2.5928 | 34.57 | 2 | 171.4 | 2.3 | 51.1 | 4.8 |
| −1 3 3 | 2.5913 | 34.59 | 2 | 514.7 | 20.4 | 64.6 | 7.7 |
| 1 3 3 | 2.5877 | 34.64 | 2 | 540.3 | 22.4 | 68.1 | 8.5 |
| 1 0 6 | 2.5816 | 34.72 | 2 | 54.7 | 0.2 | 48.5 | 4.3 |
| 0 1 −8 | 2.5543 | 35.10 | 2 | 105.0 | 0.8 | 51.6 | 4.8 |
| 1 4 1 | 2.5057 | 35.81 | 2 | 290.9 | 6.0 | 101.0 | 17.6 |
| −1 4 1 | 2.5050 | 35.82 | 2 | 209.1 | 3.1 | 92.7 | 14.8 |
| 0 4 4 | 2.4831 | 36.14 | 2 | 218.0 | 3.3 | 25.7 | 1.1 |
| −1 2 5 | 2.4793 | 36.20 | 2 | 318.7 | 7.1 | 26.3 | 1.2 |
| 1 2 5 | 2.4723 | 36.31 | 2 | 400.6 | 11.1 | 36.8 | 2.3 |
| 1 3 −6 | 2.4541 | 36.59 | 2 | 262.4 | 4.7 | 16.6 | 0.5 |
| 1 −3 6 | 2.4429 | 36.76 | 2 | 249.5 | 4.2 | 15.2 | 0.4 |
| 1 4 −5 | 2.3950 | 37.52 | 2 | 436.8 | 12.3 | 35.5 | 2.0 |
| 1 −4 5 | 2.3855 | 37.68 | 2 | 383.1 | 9.4 | 27.9 | 1.2 |
| 0 3 6 | 2.3780 | 37.80 | 2 | 474.6 | 14.3 | 71.3 | 7.9 |
| 1 5 −1 | 2.2739 | 39.60 | 2 | 114.7 | 0.8 | 45.9 | 3.0 |
| −1 1 7 | 2.2325 | 40.37 | 2 | 370.4 | 7.5 | 2.8 | 0.0 |
| 0 5 −7 | 2.2295 | 40.43 | 2 | 493.9 | 13.3 | 60.7 | 5.1 |
| 1 1 7 | 2.2245 | 40.52 | 2 | 338.5 | 6.2 | 5.9 | 0.0 |
| 1 5 −4 | 2.2200 | 40.61 | 2 | 387.1 | 8.1 | 102.2 | 14.3 |
| 1 −5 4 | 2.2132 | 40.74 | 2 | 411.6 | 9.1 | 105.4 | 15.1 |
| 0 0 9 | 2.2040 | 40.91 | 2 | 129.5 | 0.9 | 47.8 | 3.1 |
| 0 3 −9 | 2.2017 | 40.96 | 2 | 373.9 | 7.4 | 76.0 | 7.8 |
| 1 1 −8 | 2.1808 | 41.37 | 2 | 166.4 | 1.4 | 51.1 | 3.5 |
| 1 −1 8 | 2.1714 | 41.56 | 2 | 104.2 | 0.6 | 49.5 | 3.2 |
| 0 2 8 | 2.1532 | 41.92 | 2 | 366.8 | 6.8 | 52.0 | 3.5 |
| −1 4 4 | 2.1330 | 42.34 | 2 | 221.4 | 2.4 | 56.6 | 4.1 |
| −1 5 2 | 2.0869 | 43.32 | 2 | 298.9 | 4.2 | 10.9 | 0.1 |
| 1 5 2 | 2.0867 | 43.33 | 2 | 277.7 | 3.6 | 11.0 | 0.1 |
| 2 0 0 | 2.0778 | 43.52 | 2 | 1097.3 | 55.8 | 168.5 | 34.5 |
| 0 2 −10 | 2.0444 | 44.27 | 2 | 858.8 | 32.9 | 122.9 | 17.8 |
| 1 4 −8 | 1.9980 | 45.35 | 2 | 332.1 | 4.7 | 55.8 | 3.5 |
| 1 −4 8 | 1.9900 | 45.55 | 2 | 349.3 | 5.1 | 55.2 | 3.4 |
| 0 5 5 | 1.9865 | 45.63 | 2 | 608.8 | 15.4 | 101.3 | 11.5 |
| 1 5 −7 | 1.9682 | 46.08 | 2 | 384.4 | 6.0 | 68.1 | 5.1 |
| 1 −5 7 | 1.9610 | 46.26 | 2 | 385.1 | 6.0 | 68.7 | 5.2 |
| 0 6 3 | 1.9525 | 46.47 | 2 | 299.6 | 3.6 | 52.2 | 2.9 |
| 1 0 −9 | 1.9507 | 46.52 | 2 | 547.6 | 12.0 | 50.0 | 2.7 |
| 1 6 0 | 1.9494 | 46.55 | 2 | 801.1 | 25.5 | 69.2 | 5.2 |
| 0 7 −2 | 1.9484 | 46.58 | 2 | 463.3 | 8.5 | 58.4 | 3.7 |
| 1 −6 0 | 1.9477 | 46.59 | 2 | 766.5 | 23.3 | 63.0 | 4.3 |
| 1 0 9 | 1.9435 | 46.70 | 2 | 585.3 | 13.5 | 51.1 | 2.8 |
| 1 −3 9 | 1.9415 | 46.75 | 2 | 263.4 | 2.7 | 46.8 | 2.3 |
| −1 2 8 | 1.9146 | 47.45 | 2 | 176.4 | 1.2 | 75.2 | 5.9 |
| 1 2 8 | 1.9091 | 47.59 | 2 | 165.2 | 1.0 | 72.9 | 5.5 |
| 0 7 −5 | 1.8994 | 47.85 | 2 | 589.6 | 13.0 | 93.6 | 9.0 |
| 2 3 0 | 1.8806 | 48.36 | 2 | 324.3 | 3.8 | 53.7 | 2.9 |
| 1 6 −6 | 1.8697 | 48.66 | 2 | 215.5 | 1.7 | 53.8 | 2.9 |
| 2 1 4 | 1.8688 | 48.68 | 2 | 285.4 | 2.9 | 50.4 | 2.5 |
| 1 −6 6 | 1.8639 | 48.82 | 2 | 271.3 | 2.6 | 63.2 | 4.0 |
| 0 1 −11 | 1.8491 | 49.24 | 2 | 309.8 | 3.4 | 34.4 | 1.2 |
| 0 6 −9 | 1.7976 | 50.75 | 2 | 521.6 | 8.9 | 113.1 | 11.9 |
| −1 5 5 | 1.7933 | 50.88 | 2 | 186.5 | 1.1 | 53.6 | 2.7 |
| 2 4 −2 | 1.7753 | 51.43 | 2 | 358.9 | 4.1 | 86.3 | 6.8 |
| 2 −4 2 | 1.7712 | 51.56 | 2 | 335.2 | 3.5 | 84.1 | 6.4 |
| −1 6 3 | 1.7674 | 51.68 | 2 | 250.8 | 2.0 | 98.2 | 8.7 |
| 1 6 3 | 1.7669 | 51.69 | 2 | 258.0 | 2.1 | 99.3 | 8.9 |
| 1 7 −2 | 1.7654 | 51.74 | 2 | 228.8 | 1.6 | 62.8 | 3.6 |
| 1 −7 2 | 1.7628 | 51.82 | 2 | 241.5 | 1.8 | 63.7 | 3.7 |
| −2 3 3 | 1.7611 | 51.88 | 2 | 397.3 | 4.9 | 54.9 | 2.7 |
| 2 3 3 | 1.7588 | 51.95 | 2 | 399.1 | 4.9 | 53.6 | 2.6 |
| −1 1 10 | 1.7262 | 53.01 | 2 | 328.6 | 3.2 | 92.9 | 7.5 |
| −2 2 5 | 1.7254 | 53.03 | 2 | 536.3 | 8.5 | 74.6 | 4.8 |
| 1 1 10 | 1.7209 | 53.18 | 2 | 295.5 | 2.6 | 89.3 | 6.9 |
| 2 2 5 | 1.7206 | 53.19 | 2 | 459.2 | 6.2 | 64.6 | 3.6 |
| 2 4 −5 | 1.6967 | 54.00 | 2 | 319.4 | 2.9 | 21.8 | 0.4 |
| 2 −4 5 | 1.6900 | 54.23 | 2 | 428.4 | 5.2 | 40.0 | 1.3 |
| −1 7 1 | 1.6819 | 54.51 | 2 | 102.6 | 0.3 | 58.4 | 2.8 |
| −1 3 9 | 1.6547 | 55.49 | 2 | 146.7 | 0.6 | 61.4 | 3.0 |
| 1 6 −9 | 1.6526 | 55.56 | 2 | 160.3 | 0.7 | 62.1 | 3.1 |
| 1 3 9 | 1.6508 | 55.63 | 2 | 133.1 | 0.5 | 68.8 | 3.8 |
| 2 −5 1 | 1.6484 | 55.72 | 2 | 326.2 | 2.8 | 52.4 | 2.2 |
| 1 −6 9 | 1.6472 | 55.76 | 2 | 136.9 | 0.5 | 61.0 | 3.0 |
| 2 5 −4 | 1.6308 | 56.37 | 2 | 353.1 | 3.2 | 41.8 | 1.4 |
| 0 8 −7 | 1.6134 | 57.04 | 2 | 167.0 | 0.7 | 60.2 | 2.8 |
| 2 3 6 | 1.5627 | 59.07 | 2 | 402.5 | 3.8 | 70.5 | 3.6 |
| −1 2 11 | 1.5274 | 60.57 | 2 | 247.7 | 1.3 | 92.2 | 6.0 |
| 1 2 11 | 1.5234 | 60.75 | 2 | 298.8 | 1.9 | 99.2 | 6.9 |
| 2 5 −7 | 1.5234 | 60.75 | 2 | 426.2 | 4.0 | 61.7 | 2.7 |
| −1 7 4 | 1.5234 | 60.75 | 2 | 115.9 | 0.3 | 64.3 | 2.9 |
| 1 7 4 | 1.5228 | 60.78 | 2 | 148.1 | 0.5 | 68.9 | 3.3 |
| 0 9 −3 | 1.5175 | 61.01 | 2 | 331.2 | 2.4 | 74.6 | 3.9 |
| 2 −5 7 | 1.5167 | 61.04 | 2 | 367.0 | 2.9 | 53.9 | 2.0 |
| 0 6 −12 | 1.5151 | 61.11 | 2 | 110.9 | 0.3 | 69.8 | 3.4 |
| 2 3 −9 | 1.5149 | 61.12 | 2 | 328.4 | 2.3 | 71.1 | 3.5 |
| 2 −3 9 | 1.5074 | 61.46 | 2 | 312.6 | 2.1 | 73.6 | 3.7 |
| 1 8 −7 | 1.5058 | 61.53 | 2 | 209.0 | 0.9 | 68.2 | 3.2 |
| 1 −8 7 | 1.5022 | 61.70 | 2 | 193.3 | 0.8 | 65.2 | 2.9 |
| 0 5 −13 | 1.4914 | 62.19 | 2 | 210.6 | 0.9 | 80.3 | 4.4 |
| 0 9 −6 | 1.4875 | 62.38 | 2 | 219.7 | 1.0 | 71.6 | 3.5 |
| 1 8 2 | 1.4689 | 63.26 | 2 | 190.8 | 0.7 | 89.0 | 5.2 |
| −1 8 2 | 1.4686 | 63.27 | 2 | 191.3 | 0.7 | 88.9 | 5.2 |
| 0 8 −10 | 1.4610 | 63.64 | 2 | 97.1 | 0.2 | 65.3 | 2.8 |
| 2 2 −10 | 1.4609 | 63.64 | 2 | 638.2 | 8.0 | 104.3 | 7.1 |
| 2 −2 10 | 1.4537 | 63.99 | 2 | 676.2 | 8.9 | 110.7 | 8.0 |
| 0 1 −14 | 1.4472 | 64.32 | 2 | 472.3 | 4.3 | 84.2 | 4.6 |
| −1 4 10 | 1.4465 | 64.35 | 2 | 502.3 | 4.8 | 55.9 | 2.0 |
| 1 4 10 | 1.4437 | 64.49 | 2 | 554.5 | 5.9 | 65.4 | 2.8 |
| 0 4 −14 | 1.4377 | 64.80 | 2 | 232.9 | 1.0 | 73.3 | 3.4 |
| −2 5 5 | 1.4369 | 64.83 | 2 | 438.4 | 3.6 | 83.0 | 4.4 |
| 0 3 12 | 1.4355 | 64.91 | 2 | 234.8 | 1.0 | 65.4 | 2.7 |
| 2 5 5 | 1.4348 | 64.94 | 2 | 509.8 | 4.9 | 97.7 | 6.1 |
| 1 6 −12 | 1.4257 | 65.41 | 2 | 267.6 | 1.3 | 73.3 | 3.4 |
| 1 −6 12 | 1.4213 | 65.64 | 2 | 211.2 | 0.8 | 67.4 | 2.8 |
| 1 −7 11 | 1.4124 | 66.10 | 2 | 380.6 | 2.6 | 33.2 | 0.7 |
| 2 7 −5 | 1.4042 | 66.54 | 2 | 475.2 | 4.0 | 87.1 | 4.7 |
| 2 −7 5 | 1.3997 | 66.78 | 2 | 444.6 | 3.5 | 78.4 | 3.8 |
| 0 6 9 | 1.3959 | 66.99 | 2 | 405.9 | 2.9 | 60.2 | 2.2 |
| 1 8 −10 | 1.3801 | 67.86 | 2 | 467.9 | 3.8 | 53.2 | 1.7 |
| 1 −8 10 | 1.3765 | 68.06 | 2 | 451.2 | 3.5 | 49.9 | 1.5 |
| 2 6 −9 | 1.3625 | 68.85 | 2 | 395.6 | 2.6 | 99.2 | 5.8 |
| 1 −4 14 | 1.3566 | 69.20 | 2 | 400.4 | 2.6 | 55.8 | 1.8 |
| 2 −6 9 | 1.3565 | 69.20 | 2 | 428.5 | 3.0 | 105.8 | 6.5 |

### Limits

As a test, six supercells were drawn from the harmonic phonons' own distribution of displacements, with zero-point motion. This is the rms force that the harmonic constants miss in them, as a share of the whole, at the first of 100, 300 and 600 K where it passes 40%. A large share need not shift an element's mean frequency much.

| T (K) | All atoms of S5 | F | Mn | As | Te |
| --- | --- | --- | --- | --- | --- |
| 300 | 51% | 32% | 37% | 65% | 52% |

Texture, absorption, anomalous scattering and diffuse scattering are left out. The neutron pattern is the nuclei's alone, with no magnetic lines. In S5 51% of the rms force at 300 K isn't harmonic, so its values at that temperature and above are rough. No separate long-range electric term is added to the phonons, so the splitting of longitudinal from transverse optical modes is missing at Γ and rough near it. Fluorescence from Mn would raise the background at this wavelength (copper Kα₁).

## Local structure and the atoms' vibrations of polymorph S5

The phonons here are calculated in the learned interatomic potential that was used for the structure search.

Total scattering and X-ray absorption fine structure see distances between atoms, blurred by vibration. Neighbours tend to move together, so the blur is less than their separate motions would give. For two atoms joined by the unit vector d, the mean square relative displacement is σ² = d·U₁·d + d·U₂·d − 2⟨(d·u₁)(d·u₂)⟩, where U is an atom's own mean square displacement and the last term is summed over all the phonons with their phases.

### Polymorph S5

The phonons are the learned potential's, from a supercell of 252 atoms and a mesh of 18×6×4 wave vectors. Distances are those of its static structure, with no thermal expansion.

#### Near contacts

Each row is a set of contacts that symmetry makes equal, in the first shell of its two elements. Two elements are listed if their shortest distance is within 1.25 times the larger of their nearest-neighbour distances. A shell ends at the widest gap in their distances that begins within 1.35 times the shortest. σ² is in Å². The last column is the share of the two atoms' separate motion at 300 K that their moving together removes.

| Pair | Length (Å) | In the primitive cell | σ² at 20 K | σ² at 100 K | σ² at 200 K | σ² at 300 K | σ² at 450 K | σ² at 600 K | Correlation |
| --- | --- | --- | --- | --- | --- | --- | --- | --- | --- |
| Mn–F | 2.104 | 1 | 0.0037 | 0.0039 | 0.0049 | 0.0063 | 0.0086 | 0.0111 | 68% |
| Mn–F | 2.111 | 1 | 0.0037 | 0.0040 | 0.0050 | 0.0065 | 0.0091 | 0.0117 | 66% |
| Mn–F | 2.114 | 1 | 0.0038 | 0.0041 | 0.0051 | 0.0067 | 0.0093 | 0.0120 | 66% |
| Mn–F | 2.115 | 1 | 0.0038 | 0.0040 | 0.0051 | 0.0066 | 0.0092 | 0.0119 | 67% |
| Mn–F | 2.115 | 1 | 0.0038 | 0.0041 | 0.0051 | 0.0067 | 0.0093 | 0.0120 | 66% |
| Mn–F | 2.115 | 1 | 0.0038 | 0.0040 | 0.0051 | 0.0066 | 0.0092 | 0.0119 | 65% |
| Mn–F | 2.117 | 1 | 0.0038 | 0.0041 | 0.0052 | 0.0068 | 0.0094 | 0.0122 | 66% |
| Mn–F | 2.118 | 1 | 0.0038 | 0.0041 | 0.0052 | 0.0067 | 0.0093 | 0.0121 | 66% |
| Mn–F | 2.119 | 1 | 0.0038 | 0.0041 | 0.0053 | 0.0068 | 0.0095 | 0.0123 | 67% |
| Mn–F | 2.123 | 1 | 0.0038 | 0.0041 | 0.0052 | 0.0068 | 0.0094 | 0.0122 | 66% |
| Mn–F | 2.124 | 1 | 0.0039 | 0.0042 | 0.0054 | 0.0070 | 0.0098 | 0.0127 | 66% |
| Mn–F | 2.131 | 1 | 0.0039 | 0.0043 | 0.0055 | 0.0072 | 0.0101 | 0.0131 | 64% |
| Mn–F | 2.150 | 1 | 0.0044 | 0.0047 | 0.0061 | 0.0081 | 0.0114 | 0.0148 | 73% |
| Mn–F | 2.160 | 1 | 0.0045 | 0.0049 | 0.0065 | 0.0086 | 0.0122 | 0.0159 | 72% |
| Mn–F | 2.183 | 1 | 0.0048 | 0.0053 | 0.0072 | 0.0097 | 0.0138 | 0.0180 | 68% |
| Mn–F | 2.186 | 1 | 0.0049 | 0.0054 | 0.0073 | 0.0099 | 0.0140 | 0.0183 | 67% |
| Mn–F | 2.188 | 1 | 0.0049 | 0.0055 | 0.0075 | 0.0102 | 0.0146 | 0.0190 | 67% |
| Mn–F | 2.197 | 1 | 0.0050 | 0.0057 | 0.0079 | 0.0107 | 0.0153 | 0.0200 | 65% |
| As–F | 3.188 | 1 | 0.0064 | 0.0091 | 0.0148 | 0.0212 | 0.0310 | 0.0411 | 33% |
| As–F | 3.194 | 1 | 0.0067 | 0.0098 | 0.0162 | 0.0232 | 0.0341 | 0.0451 | 32% |
| Mn–Te | 2.842 | 1 | 0.0027 | 0.0036 | 0.0058 | 0.0083 | 0.0122 | 0.0161 | 71% |
| Mn–Te | 2.850 | 1 | 0.0030 | 0.0040 | 0.0065 | 0.0093 | 0.0137 | 0.0181 | 76% |
| Mn–Te | 2.862 | 1 | 0.0031 | 0.0042 | 0.0069 | 0.0099 | 0.0146 | 0.0194 | 75% |
| Mn–Te | 2.863 | 1 | 0.0032 | 0.0043 | 0.0071 | 0.0102 | 0.0150 | 0.0199 | 78% |
| Mn–Te | 2.873 | 1 | 0.0034 | 0.0049 | 0.0082 | 0.0119 | 0.0176 | 0.0234 | 76% |
| Mn–Te | 2.885 | 1 | 0.0029 | 0.0040 | 0.0066 | 0.0095 | 0.0140 | 0.0185 | 65% |
| Mn–Te | 2.895 | 1 | 0.0029 | 0.0039 | 0.0064 | 0.0091 | 0.0134 | 0.0177 | 66% |
| Mn–Te | 2.899 | 1 | 0.0029 | 0.0039 | 0.0064 | 0.0091 | 0.0134 | 0.0178 | 64% |
| Mn–Te | 2.925 | 1 | 0.0035 | 0.0051 | 0.0087 | 0.0127 | 0.0187 | 0.0248 | 67% |
| Mn–Te | 2.932 | 1 | 0.0030 | 0.0043 | 0.0071 | 0.0103 | 0.0151 | 0.0201 | 62% |
| Mn–Te | 2.940 | 1 | 0.0031 | 0.0045 | 0.0077 | 0.0111 | 0.0163 | 0.0216 | 62% |
| Mn–Te | 2.940 | 1 | 0.0039 | 0.0060 | 0.0106 | 0.0154 | 0.0228 | 0.0303 | 66% |
| Mn–Te | 2.968 | 1 | 0.0034 | 0.0052 | 0.0090 | 0.0131 | 0.0193 | 0.0256 | 60% |
| Mn–Te | 3.026 | 1 | 0.0039 | 0.0063 | 0.0110 | 0.0161 | 0.0239 | 0.0317 | 55% |
| Mn–Te | 3.058 | 1 | 0.0040 | 0.0069 | 0.0123 | 0.0180 | 0.0268 | 0.0356 | 48% |
| Mn–Te | 3.064 | 1 | 0.0040 | 0.0070 | 0.0126 | 0.0184 | 0.0274 | 0.0364 | 50% |
| Mn–Te | 3.165 | 1 | 0.0050 | 0.0101 | 0.0188 | 0.0277 | 0.0413 | 0.0549 | 32% |
| Mn–Te | 3.229 | 1 | 0.0053 | 0.0114 | 0.0213 | 0.0315 | 0.0469 | 0.0624 | 27% |
| As–As | 2.615 | 1 | 0.0029 | 0.0037 | 0.0059 | 0.0085 | 0.0124 | 0.0164 | 73% |
| As–As | 2.639 | 1 | 0.0030 | 0.0041 | 0.0067 | 0.0097 | 0.0142 | 0.0188 | 71% |
| Te–As | 2.596 | 1 | 0.0017 | 0.0019 | 0.0028 | 0.0039 | 0.0056 | 0.0073 | 87% |
| Te–As | 2.604 | 1 | 0.0017 | 0.0019 | 0.0027 | 0.0037 | 0.0054 | 0.0071 | 87% |
| Te–As | 2.606 | 1 | 0.0017 | 0.0019 | 0.0028 | 0.0038 | 0.0055 | 0.0073 | 87% |
| Te–As | 2.617 | 1 | 0.0018 | 0.0020 | 0.0030 | 0.0042 | 0.0060 | 0.0079 | 88% |
| Te–As | 2.626 | 1 | 0.0019 | 0.0021 | 0.0032 | 0.0044 | 0.0064 | 0.0084 | 87% |
| Te–As | 2.666 | 1 | 0.0020 | 0.0023 | 0.0036 | 0.0050 | 0.0073 | 0.0096 | 85% |
| Te–As | 2.677 | 1 | 0.0021 | 0.0027 | 0.0043 | 0.0060 | 0.0088 | 0.0117 | 78% |
| Te–As | 2.724 | 1 | 0.0027 | 0.0045 | 0.0078 | 0.0113 | 0.0167 | 0.0222 | 69% |
| Te–As | 2.739 | 1 | 0.0026 | 0.0037 | 0.0063 | 0.0091 | 0.0134 | 0.0177 | 71% |
| Te–As | 2.751 | 1 | 0.0026 | 0.0037 | 0.0063 | 0.0091 | 0.0134 | 0.0178 | 72% |
| Te–As | 2.754 | 1 | 0.0026 | 0.0037 | 0.0062 | 0.0090 | 0.0133 | 0.0176 | 70% |
| Te–As | 2.774 | 1 | 0.0041 | 0.0098 | 0.0184 | 0.0273 | 0.0406 | 0.0541 | 47% |
| Te–As | 2.839 | 1 | 0.0033 | 0.0058 | 0.0103 | 0.0151 | 0.0225 | 0.0298 | 57% |
| Te–As | 2.915 | 1 | 0.0059 | 0.0178 | 0.0344 | 0.0513 | 0.0766 | 0.1021 | 19% |
| Te–As | 2.940 | 1 | 0.0064 | 0.0196 | 0.0381 | 0.0567 | 0.0849 | 0.1130 | 21% |
| Te–As | 2.967 | 1 | 0.0040 | 0.0078 | 0.0144 | 0.0212 | 0.0316 | 0.0420 | 37% |
| Te–As | 3.029 | 1 | 0.0052 | 0.0137 | 0.0262 | 0.0390 | 0.0582 | 0.0775 | 25% |
| Te–As | 3.055 | 1 | 0.0042 | 0.0093 | 0.0174 | 0.0258 | 0.0384 | 0.0511 | 28% |
| Te–As | 3.083 | 1 | 0.0031 | 0.0054 | 0.0096 | 0.0140 | 0.0208 | 0.0276 | 45% |
| Te–As | 3.118 | 1 | 0.0039 | 0.0077 | 0.0142 | 0.0210 | 0.0312 | 0.0415 | 30% |
| Te–As | 3.191 | 1 | 0.0038 | 0.0072 | 0.0131 | 0.0193 | 0.0287 | 0.0382 | 36% |
| Te–As | 3.239 | 1 | 0.0035 | 0.0070 | 0.0127 | 0.0188 | 0.0279 | 0.0371 | 40% |
| Te–As | 3.240 | 1 | 0.0035 | 0.0066 | 0.0120 | 0.0176 | 0.0262 | 0.0348 | 38% |
| Te–As | 3.307 | 1 | 0.0037 | 0.0072 | 0.0131 | 0.0193 | 0.0288 | 0.0382 | 33% |
| Te–As | 3.344 | 1 | 0.0039 | 0.0077 | 0.0142 | 0.0210 | 0.0313 | 0.0416 | 32% |
| Te–As | 3.352 | 1 | 0.0040 | 0.0078 | 0.0144 | 0.0213 | 0.0317 | 0.0421 | 31% |
| Te–As | 3.404 | 1 | 0.0033 | 0.0060 | 0.0109 | 0.0160 | 0.0238 | 0.0316 | 45% |
| Te–Te | 2.836 | 1 | 0.0019 | 0.0025 | 0.0042 | 0.0060 | 0.0089 | 0.0117 | 81% |
| Te–Te | 2.840 | 1 | 0.0019 | 0.0027 | 0.0045 | 0.0065 | 0.0095 | 0.0126 | 76% |
| Te–Te | 2.854 | 1 | 0.0020 | 0.0029 | 0.0048 | 0.0070 | 0.0103 | 0.0137 | 77% |
| Te–Te | 2.889 | 1 | 0.0021 | 0.0031 | 0.0053 | 0.0077 | 0.0114 | 0.0151 | 74% |
| Te–Te | 2.912 | 1 | 0.0024 | 0.0043 | 0.0077 | 0.0113 | 0.0167 | 0.0222 | 73% |
| Te–Te | 2.913 | 1 | 0.0022 | 0.0033 | 0.0057 | 0.0083 | 0.0122 | 0.0162 | 80% |
| Te–Te | 2.914 | 1 | 0.0022 | 0.0033 | 0.0056 | 0.0082 | 0.0121 | 0.0161 | 80% |
| Te–Te | 2.919 | 1 | 0.0024 | 0.0040 | 0.0072 | 0.0105 | 0.0156 | 0.0207 | 69% |
| Te–Te | 2.926 | 1 | 0.0024 | 0.0042 | 0.0076 | 0.0111 | 0.0165 | 0.0219 | 68% |
| Te–Te | 2.955 | 1 | 0.0026 | 0.0045 | 0.0081 | 0.0118 | 0.0176 | 0.0233 | 60% |
| Te–Te | 2.981 | 1 | 0.0027 | 0.0051 | 0.0092 | 0.0135 | 0.0201 | 0.0268 | 60% |
| Te–Te | 2.991 | 1 | 0.0027 | 0.0051 | 0.0092 | 0.0136 | 0.0202 | 0.0268 | 57% |
| Te–Te | 2.993 | 1 | 0.0035 | 0.0092 | 0.0174 | 0.0259 | 0.0386 | 0.0514 | 66% |
| Te–Te | 2.997 | 1 | 0.0026 | 0.0044 | 0.0078 | 0.0115 | 0.0171 | 0.0227 | 65% |
| Te–Te | 2.998 | 1 | 0.0054 | 0.0173 | 0.0338 | 0.0504 | 0.0754 | 0.1005 | 23% |
| Te–Te | 3.013 | 1 | 0.0026 | 0.0045 | 0.0082 | 0.0120 | 0.0178 | 0.0236 | 65% |
| Te–Te | 3.021 | 1 | 0.0027 | 0.0049 | 0.0089 | 0.0131 | 0.0195 | 0.0259 | 58% |
| Te–Te | 3.040 | 1 | 0.0029 | 0.0057 | 0.0105 | 0.0154 | 0.0230 | 0.0306 | 55% |
| Te–Te | 3.058 | 1 | 0.0028 | 0.0050 | 0.0092 | 0.0135 | 0.0201 | 0.0267 | 54% |
| Te–Te | 3.086 | 1 | 0.0031 | 0.0063 | 0.0117 | 0.0174 | 0.0259 | 0.0344 | 50% |
| Te–Te | 3.097 | 1 | 0.0030 | 0.0061 | 0.0112 | 0.0166 | 0.0247 | 0.0328 | 50% |
| Te–Te | 3.136 | 1 | 0.0028 | 0.0050 | 0.0092 | 0.0135 | 0.0201 | 0.0267 | 54% |
| Te–Te | 3.149 | 1 | 0.0034 | 0.0076 | 0.0142 | 0.0210 | 0.0314 | 0.0417 | 47% |
| Te–Te | 3.157 | 1 | 0.0028 | 0.0052 | 0.0095 | 0.0140 | 0.0208 | 0.0276 | 52% |
| Te–Te | 3.201 | 1 | 0.0031 | 0.0062 | 0.0115 | 0.0170 | 0.0253 | 0.0336 | 50% |
| Te–Te | 3.211 | 1 | 0.0033 | 0.0069 | 0.0128 | 0.0190 | 0.0283 | 0.0376 | 41% |
| Te–Te | 3.267 | 1 | 0.0029 | 0.0053 | 0.0098 | 0.0144 | 0.0214 | 0.0285 | 47% |
| Te–Te | 3.328 | 1 | 0.0034 | 0.0077 | 0.0144 | 0.0214 | 0.0319 | 0.0425 | 37% |
| Te–Te | 3.347 | 1 | 0.0040 | 0.0100 | 0.0190 | 0.0283 | 0.0423 | 0.0563 | 27% |
| Te–Te | 3.359 | 1 | 0.0037 | 0.0085 | 0.0161 | 0.0238 | 0.0356 | 0.0474 | 32% |
| Te–Te | 3.371 | 1 | 0.0035 | 0.0077 | 0.0145 | 0.0215 | 0.0321 | 0.0427 | 31% |
| Te–Te | 3.403 | 1 | 0.0040 | 0.0102 | 0.0195 | 0.0290 | 0.0434 | 0.0578 | 25% |
| Te–Te | 3.425 | 1 | 0.0038 | 0.0099 | 0.0190 | 0.0282 | 0.0421 | 0.0561 | 23% |
| Te–Te | 3.501 | 1 | 0.0032 | 0.0068 | 0.0127 | 0.0188 | 0.0280 | 0.0372 | 33% |
| Te–Te | 3.560 | 1 | 0.0031 | 0.0064 | 0.0119 | 0.0176 | 0.0263 | 0.0349 | 36% |
| Te–Te | 3.570 | 1 | 0.0034 | 0.0075 | 0.0141 | 0.0209 | 0.0312 | 0.0415 | 28% |
| Te–Te | 3.637 | 1 | 0.0034 | 0.0076 | 0.0143 | 0.0212 | 0.0316 | 0.0420 | 28% |
| Te–Te | 3.641 | 1 | 0.0034 | 0.0072 | 0.0136 | 0.0201 | 0.0299 | 0.0398 | 36% |
| Te–Te | 3.674 | 1 | 0.0030 | 0.0061 | 0.0112 | 0.0165 | 0.0246 | 0.0328 | 42% |
| Te–Te | 3.720 | 1 | 0.0032 | 0.0068 | 0.0127 | 0.0188 | 0.0280 | 0.0372 | 38% |
| Te–Te | 3.735 | 1 | 0.0029 | 0.0058 | 0.0108 | 0.0159 | 0.0237 | 0.0315 | 43% |
| Te–Te | 3.790 | 1 | 0.0032 | 0.0067 | 0.0125 | 0.0185 | 0.0276 | 0.0367 | 31% |

Where a shell is narrow, a measurement sees its thermal σ² and the static variance of its lengths added together. By kind, and split at any gap of over 0.2 Å, these are:

| Pair | Contacts in the primitive cell | Mean length (Å) | Static variance (Å²) | Thermal σ² at 20 K (Å²) | At 300 K | Range of lengths (Å) | Range of σ² at 300 K |
| --- | --- | --- | --- | --- | --- | --- | --- |
| Mn–F | 18 | 2.137 | 0.0009 | 0.0041 | 0.0077 | 2.104 to 2.197 | 0.0063 to 0.0107 |
| As–F | 2 | 3.191 | 0.0000 | 0.0065 | 0.0222 | 3.188 to 3.194 | 0.0212 to 0.0232 |
| Mn–Te | 18 | 2.956 | 0.0116 | 0.0035 | 0.0140 | 2.842 to 3.229 | 0.0083 to 0.0315 |
| As–As | 2 | 2.627 | 0.0001 | 0.0030 | 0.0091 | 2.615 to 2.639 | 0.0085 to 0.0097 |
| Te–As | 27 | 2.932 | 0.0697 | 0.0033 | 0.0176 | 2.596 to 3.404 | 0.0037 to 0.0567 |
| Te–Te | 42 | 3.200 | 0.0800 | 0.0030 | 0.0169 | 2.836 to 3.790 | 0.0060 to 0.0504 |

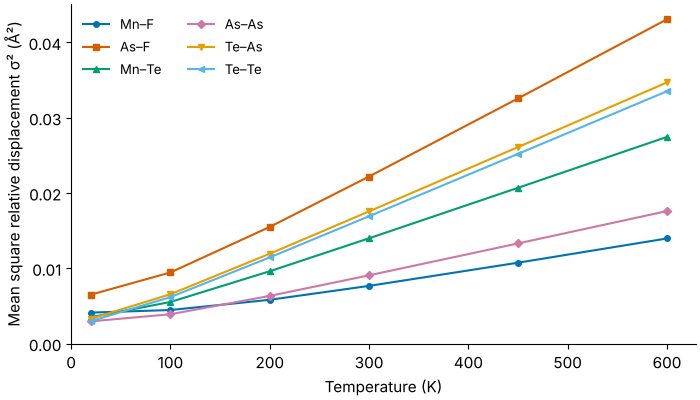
The mean σ² of each kind of near contact in S5. A stiff bond has a small value that rises slowly.

#### Pair distribution

Every pair within 13.5 Å adds a Gaussian of variance σ² at its distance. With ρᵢⱼ(r) the pairs of two elements per Å and per atom, each counted from both of its atoms, ρ the atoms per Å³ and w an element's weight, G(r) = Σ wᵢ·wⱼ·ρᵢⱼ(r)/(⟨w⟩²·r) − 4πr·ρ. Here ρ = 1/25.929. For X-rays w is taken as the atomic number, and for neutrons it is the natural element's scattering length in pymatgen's table. That length is negative for Mn, whose pairs with the other elements give negative peaks. At 300 K, in 1/Å²:

| r (Å) | X-rays | neutrons |
| --- | --- | --- |
| 1.20 | −0.58 | −0.58 |
| 1.30 | −0.63 | −0.63 |
| 1.40 | −0.68 | −0.68 |
| 1.50 | −0.73 | −0.73 |
| 1.60 | −0.78 | −0.78 |
| 1.70 | −0.82 | −0.82 |
| 1.80 | −0.87 | −0.87 |
| 1.90 | −0.91 | −0.98 |
| 2.00 | −0.88 | −1.61 |
| 2.10 | −0.77 | −2.77 |
| 2.20 | −0.88 | −2.36 |
| 2.30 | −1.06 | −1.45 |
| 2.40 | −1.13 | −1.15 |
| 2.50 | −0.94 | −0.59 |
| 2.60 | −0.14 | 1.09 |
| 2.70 | 0.02 | 1.01 |
| 2.80 | 0.75 | 0.32 |
| 2.90 | 1.50 | 0.10 |
| 3.00 | 1.19 | 0.19 |
| 3.10 | 0.58 | 0.30 |
| 3.20 | 0.15 | 0.34 |
| 3.30 | −0.09 | 0.53 |
| 3.40 | −0.26 | 0.79 |
| 3.50 | −0.32 | 1.11 |
| 3.60 | −0.26 | 1.28 |
| 3.70 | −0.32 | 0.93 |
| 3.80 | −0.40 | 0.38 |
| 3.90 | −0.06 | 0.36 |
| 4.00 | 0.93 | 1.19 |
| 4.10 | 2.01 | 2.11 |
| 4.20 | 2.26 | 1.90 |
| 4.30 | 1.75 | 0.85 |
| 4.40 | 1.01 | −0.07 |
| 4.50 | 0.29 | −0.69 |
| 4.60 | −0.22 | −1.06 |
| 4.70 | −0.50 | −1.13 |
| 4.80 | −0.67 | −1.05 |
| 4.90 | −0.78 | −1.18 |
| 5.00 | −0.86 | −1.44 |
| 5.10 | −1.00 | −1.55 |
| 5.20 | −1.23 | −1.38 |
| 5.30 | −1.50 | −1.05 |
| 5.40 | −1.70 | −0.87 |
| 5.50 | −1.70 | −0.90 |
| 5.60 | −1.35 | −0.85 |
| 5.70 | −0.58 | −0.43 |
| 5.80 | 0.38 | 0.25 |
| 5.90 | 1.08 | 0.81 |
| 6.00 | 1.25 | 0.97 |
| 6.10 | 1.01 | 0.77 |
| 6.20 | 0.88 | 0.77 |
| 6.30 | 0.93 | 1.22 |
| 6.40 | 0.94 | 1.67 |
| 6.50 | 0.81 | 1.70 |
| 6.60 | 0.57 | 1.41 |
| 6.70 | 0.32 | 1.04 |
| 6.80 | 0.16 | 0.62 |
| 6.90 | 0.13 | 0.19 |
| 7.00 | 0.22 | −0.14 |
| 7.10 | 0.39 | −0.32 |
| 7.20 | 0.53 | −0.41 |
| 7.30 | 0.47 | −0.49 |
| 7.40 | 0.19 | −0.50 |
| 7.50 | −0.18 | −0.37 |
| 7.60 | −0.55 | −0.22 |
| 7.70 | −0.88 | −0.30 |
| 7.80 | −1.13 | −0.75 |
| 7.90 | −1.25 | −1.38 |
| 8.00 | −1.18 | −1.79 |

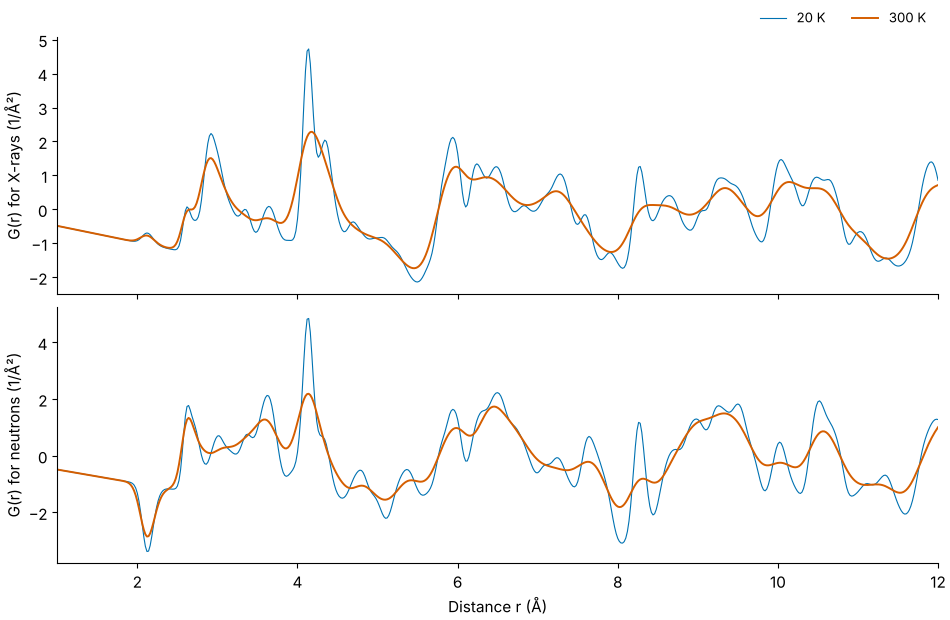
The reduced pair distribution function of S5 at 20 and 300 K, weighted for X-rays and for neutrons. The peaks' widths come from harmonic vibration alone, with no instrument's blur.

#### Kinetic energies and isotopes

An atom's kinetic energy K is half of its share of every mode's energy, and its mean force constant is its mass times its mean square angular frequency. K exceeds the classical 3kT/2 by an amount that, when hot, goes as the force constant over the mass, so among one element's sites the stiffest draws the heavy isotopes most. Modes too soft to count elsewhere are given their classical energy here. For a nominal isotope one unit heavier than the element's mean mass m, whether or not it has one, ln β = (K/kT − 3/2)/(m + 1), to first order in the mass. For the first site below at 300 K that is (44.244/25.852 − 1.5)/(19.00 + 1) = 10.57×10⁻³. Between two phases at equilibrium the difference of their 1000 ln β is the vibrational part of the fractionation, per thousand. In the heaviest elements the nucleus's size matters more.

| Element | Atoms | Nearest neighbour (Å) | K at 20 K (meV) | K at 300 K | K at 600 K | Force constant (N/m) | 1000 ln β at 300 K | At 600 K |
| --- | --- | --- | --- | --- | --- | --- | --- | --- |
| F | 1 | 2.104 | 24.192 | 44.244 | 80.371 | 86 | 10.57 | 2.72 |
| F | 1 | 2.114 | 23.253 | 43.877 | 80.180 | 80 | 9.86 | 2.54 |
| F | 1 | 2.117 | 23.198 | 43.837 | 80.158 | 79 | 9.78 | 2.52 |
| F | 1 | 2.119 | 23.242 | 43.897 | 80.189 | 80 | 9.90 | 2.55 |
| F | 1 | 2.115 | 23.404 | 43.909 | 80.195 | 80 | 9.92 | 2.55 |
| F | 1 | 2.111 | 23.460 | 43.966 | 80.226 | 81 | 10.03 | 2.58 |
| Mn | 1 | 2.104 | 15.151 | 41.069 | 78.719 | 102 | 1.58 | 0.40 |
| Mn | 1 | 2.114 | 14.583 | 40.998 | 78.684 | 99 | 1.53 | 0.39 |
| Mn | 1 | 2.117 | 14.793 | 40.983 | 78.675 | 98 | 1.53 | 0.39 |
| Mn | 1 | 2.119 | 14.071 | 40.836 | 78.600 | 91 | 1.42 | 0.36 |
| Mn | 1 | 2.115 | 14.750 | 40.967 | 78.667 | 97 | 1.51 | 0.38 |
| Mn | 1 | 2.111 | 14.601 | 40.951 | 78.659 | 97 | 1.50 | 0.38 |
| As | 1 | 2.596 | 13.589 | 40.550 | 78.451 | 107 | 0.90 | 0.23 |
| As | 1 | 2.666 | 11.459 | 40.108 | 78.226 | 80 | 0.68 | 0.17 |
| As | 1 | 2.617 | 13.170 | 40.467 | 78.408 | 102 | 0.86 | 0.22 |
| As | 1 | 2.626 | 11.535 | 40.128 | 78.237 | 81 | 0.69 | 0.17 |
| As | 1 | 2.606 | 12.576 | 40.371 | 78.360 | 96 | 0.81 | 0.20 |
| As | 1 | 2.604 | 12.380 | 40.338 | 78.344 | 94 | 0.79 | 0.20 |
| Te | 1 | 2.751 | 9.126 | 39.606 | 77.972 | 84 | 0.25 | 0.06 |
| Te | 1 | 2.840 | 8.336 | 39.463 | 77.900 | 70 | 0.21 | 0.05 |
| Te | 1 | 2.596 | 9.498 | 39.718 | 78.029 | 96 | 0.28 | 0.07 |
| Te | 1 | 2.850 | 8.745 | 39.521 | 77.929 | 76 | 0.22 | 0.06 |
| Te | 1 | 2.919 | 8.339 | 39.456 | 77.897 | 69 | 0.20 | 0.05 |
| Te | 1 | 2.626 | 8.994 | 39.607 | 77.973 | 85 | 0.25 | 0.06 |
| Te | 1 | 2.836 | 8.254 | 39.448 | 77.892 | 68 | 0.20 | 0.05 |
| Te | 1 | 2.754 | 8.940 | 39.574 | 77.956 | 81 | 0.24 | 0.06 |
| Te | 1 | 2.912 | 8.312 | 39.459 | 77.898 | 69 | 0.20 | 0.05 |
| Te | 1 | 2.774 | 8.610 | 39.482 | 77.910 | 72 | 0.21 | 0.05 |
| Te | 1 | 2.617 | 9.327 | 39.695 | 78.018 | 94 | 0.28 | 0.07 |
| Te | 1 | 2.862 | 8.734 | 39.516 | 77.926 | 75 | 0.22 | 0.06 |
| Te | 1 | 2.889 | 8.636 | 39.503 | 77.920 | 74 | 0.22 | 0.05 |
| Te | 1 | 2.604 | 9.384 | 39.684 | 78.012 | 93 | 0.27 | 0.07 |
| Te | 1 | 2.885 | 8.471 | 39.474 | 77.905 | 71 | 0.21 | 0.05 |
| Te | 1 | 2.677 | 8.388 | 39.498 | 77.918 | 73 | 0.22 | 0.05 |
| Te | 1 | 2.913 | 8.471 | 39.480 | 77.908 | 71 | 0.21 | 0.05 |
| Te | 1 | 2.925 | 8.752 | 39.492 | 77.914 | 73 | 0.21 | 0.05 |
| Te | 1 | 2.606 | 9.376 | 39.682 | 78.011 | 92 | 0.27 | 0.07 |
| Te | 1 | 2.854 | 8.684 | 39.526 | 77.932 | 76 | 0.22 | 0.06 |
| Te | 1 | 2.854 | 8.790 | 39.540 | 77.939 | 78 | 0.23 | 0.06 |
| Te | 1 | 2.666 | 8.892 | 39.567 | 77.953 | 80 | 0.24 | 0.06 |
| Te | 1 | 2.895 | 8.355 | 39.470 | 77.904 | 70 | 0.21 | 0.05 |
| Te | 1 | 2.955 | 8.428 | 39.466 | 77.901 | 70 | 0.21 | 0.05 |

### Limits

As a test, six supercells were drawn from the harmonic phonons' own distribution of displacements, with zero-point motion. This is the rms force that the harmonic constants miss in them, as a share of the whole, at the first of 100, 300 and 600 K where it passes 40%. A large share need not shift an element's mean frequency much.

| T (K) | All atoms of S5 | F | Mn | As | Te |
| --- | --- | --- | --- | --- | --- |
| 300 | 51% | 32% | 37% | 65% | 52% |

The motion is harmonic, so the peaks are symmetric. These values have no error bar of their own. The potential has no spins, so magnetic order, its heat capacity and its coupling to the lattice are left out. In S5 51% of the rms force at 300 K isn't harmonic, so its values at that temperature and above are rough. No separate long-range electric term is added to the phonons, so the splitting of longitudinal from transverse optical modes is missing at Γ and rough near it. The Te–Te shell has no clear end, as the next distance after 3.790 Å is 3.897 Å. A shell ends at the widest gap in its distances that begins within 1.35 times the shortest. For loose contacts a small change of structure can move that end far, so their counts and means can't be compared between polymorphs. The As–F contacts stop at 3.194 Å, and the next is at 4.718 Å.

## Fermi surface and conduction of MnAsTe4F (S5)

The bands are VASP's, in r²SCAN, with a Hubbard U where the polymorph has one.

The values are those of state S5, which stands for the polymorph.

The cell, in Å, is the one relaxed in r²SCAN+rVV10, with 42 atoms. Tensors are in its Cartesian frame.

```
    4.1481     0.0021     0.0082
   -0.0054    13.6015    -0.0178
    0.0303    -5.2046    19.7132
```

The density was found in r²SCAN+U, in VASP, with plane waves to 500 eV on an 8×3×2 mesh. 6 atoms start with a moment (opposed, as in the lowest of the calculated orders that fit this cell), and on the density's mesh the cell ends with 0.03 μB. The moments are kept fully ordered at every temperature. U − J is 1.9 eV on Mn, as fixed by matching HSE06's moment in this compound. The levels were then calculated on a 16×6×4 mesh, at 196 distinct points, and BoltzTraP2's Fourier series carried them to a 125×45×25 one. All that took 16454 s on 60 CPUs (AMD EPYC). These are the levels of the 8 bands that come nearest to the Fermi level, in eV from VASP's value of it, at the 120 points where one is nearest.

| k | Band 182↑ | Band 183↑ | Band 184↑ | Band 185↑ | Band 182↓ | Band 183↓ | Band 184↓ | Band 185↓ |
| --- | --- | --- | --- | --- | --- | --- | --- | --- |
| (0, 0.5, 0) | −0.397 | −0.021 | 0.049 | 0.232 | −0.448 | −0.069 | 0.007 | 0.224 |
| (0, 0, 0) | −0.331 | −0.105 | 0.022 | 0.245 | −0.334 | −0.117 | 0.021 | 0.245 |
| (0, 0.333, 0) | −0.412 | −0.033 | 0.049 | 0.244 | −0.423 | −0.074 | 0.021 | 0.234 |
| (0, 0.167, 0) | −0.376 | −0.072 | 0.036 | 0.251 | −0.367 | −0.097 | 0.029 | 0.247 |
| (0, −0.167, 0.25) | −0.404 | −0.120 | 0.046 | 0.256 | −0.421 | −0.163 | 0.039 | 0.251 |
| (0, 0, 0.25) | −0.397 | −0.158 | 0.049 | 0.268 | −0.391 | −0.173 | 0.044 | 0.257 |
| (0, −0.333, 0.25) | −0.383 | −0.097 | 0.057 | 0.253 | −0.433 | −0.165 | 0.047 | 0.255 |
| (−0.125, 0.167, 0) | −0.393 | −0.048 | 0.174 | 0.349 | −0.383 | −0.066 | 0.153 | 0.356 |
| (−0.125, 0.333, 0) | −0.321 | −0.052 | 0.178 | 0.352 | −0.335 | −0.077 | 0.163 | 0.357 |
| (0, 0.5, 0.25) | −0.357 | −0.111 | 0.066 | 0.273 | −0.438 | −0.169 | 0.052 | 0.269 |
| (0.062, 0, 0.5) | −0.331 | −0.154 | 0.052 | 0.250 | −0.341 | −0.157 | 0.062 | 0.261 |
| (0, 0.333, 0.25) | −0.383 | −0.121 | 0.070 | 0.296 | −0.442 | −0.148 | 0.055 | 0.276 |
| (0, 0.167, 0.25) | −0.427 | −0.141 | 0.064 | 0.288 | −0.414 | −0.154 | 0.056 | 0.266 |
| (0.062, 0.167, 0.5) | −0.343 | −0.165 | 0.063 | 0.293 | −0.376 | −0.163 | 0.074 | 0.294 |
| (−0.062, 0.167, 0.5) | −0.306 | −0.112 | 0.070 | 0.223 | −0.326 | −0.127 | 0.068 | 0.234 |
| (0.125, 0, 0) | −0.397 | −0.069 | 0.147 | 0.357 | −0.382 | −0.088 | 0.131 | 0.359 |
| (0.062, 0.5, 0.5) | −0.232 | −0.087 | 0.092 | 0.252 | −0.297 | −0.108 | 0.070 | 0.256 |
| (0.125, 0.167, 0) | −0.418 | −0.071 | 0.133 | 0.360 | −0.410 | −0.106 | 0.124 | 0.359 |
| (−0.062, 0.167, 0.25) | −0.359 | −0.150 | 0.074 | 0.261 | −0.368 | −0.178 | 0.073 | 0.255 |
| (0.125, 0.333, 0) | −0.332 | −0.075 | 0.142 | 0.355 | −0.342 | −0.117 | 0.135 | 0.355 |
| (0.062, 0.333, 0.5) | −0.279 | −0.134 | 0.084 | 0.290 | −0.329 | −0.141 | 0.075 | 0.292 |
| (−0.062, 0.333, 0.5) | −0.256 | −0.079 | 0.089 | 0.227 | −0.305 | −0.105 | 0.075 | 0.230 |
| (0.062, 0.333, 0.25) | −0.315 | −0.182 | 0.087 | 0.313 | −0.376 | −0.191 | 0.077 | 0.304 |
| (−0.062, 0.333, 0.25) | −0.304 | −0.140 | 0.093 | 0.265 | −0.350 | −0.174 | 0.078 | 0.264 |
| (0.062, 0.167, 0.25) | −0.350 | −0.191 | 0.089 | 0.293 | −0.394 | −0.185 | 0.080 | 0.303 |
| (0.125, 0.5, 0) | −0.258 | −0.084 | 0.159 | 0.355 | −0.283 | −0.114 | 0.152 | 0.356 |
| (0, 0.167, 0.5) | −0.411 | −0.210 | 0.102 | 0.313 | −0.407 | −0.230 | 0.085 | 0.293 |
| (0, 0, 0.5) | −0.454 | −0.228 | 0.100 | 0.307 | −0.408 | −0.243 | 0.086 | 0.285 |
| (0.062, 0, 0.25) | −0.357 | −0.193 | 0.107 | 0.301 | −0.362 | −0.182 | 0.088 | 0.331 |
| (−0.062, 0, 0.25) | −0.386 | −0.189 | 0.088 | 0.307 | −0.376 | −0.198 | 0.089 | 0.289 |
| (0.062, 0.5, 0.25) | −0.295 | −0.171 | 0.108 | 0.326 | −0.355 | −0.190 | 0.089 | 0.321 |
| (0, 0.333, 0.5) | −0.369 | −0.198 | 0.108 | 0.322 | −0.410 | −0.243 | 0.091 | 0.313 |
| (−0.188, 0.167, 0.25) | −0.435 | −0.095 | 0.308 | 0.460 | −0.431 | −0.098 | 0.294 | 0.449 |
| (−0.062, 0.5, 0.25) | −0.287 | −0.158 | 0.126 | 0.297 | −0.344 | −0.186 | 0.098 | 0.295 |
| (0, 0.5, 0.5) | −0.357 | −0.199 | 0.111 | 0.323 | −0.418 | −0.265 | 0.099 | 0.324 |
| (0.188, 0.167, 0.25) | −0.500 | −0.101 | 0.324 | 0.447 | −0.490 | −0.111 | 0.306 | 0.427 |
| (0.062, −0.167, 0.25) | −0.345 | −0.185 | 0.128 | 0.341 | −0.354 | −0.182 | 0.102 | 0.365 |
| (0.062, −0.333, 0.25) | −0.313 | −0.174 | 0.131 | 0.344 | −0.353 | −0.186 | 0.106 | 0.350 |
| (−0.062, 0.167, 0) | −0.418 | −0.225 | 0.146 | 0.362 | −0.417 | −0.228 | 0.111 | 0.363 |
| (−0.062, 0.333, 0) | −0.386 | −0.224 | 0.139 | 0.365 | −0.424 | −0.244 | 0.111 | 0.368 |
| (0.062, 0.5, 0) | −0.357 | −0.225 | 0.137 | 0.365 | −0.421 | −0.251 | 0.113 | 0.358 |
| (0.062, 0, 0) | −0.426 | −0.236 | 0.156 | 0.362 | −0.412 | −0.226 | 0.119 | 0.356 |
| (−0.188, 0.167, 0.5) | −0.333 | −0.119 | 0.278 | 0.482 | −0.333 | −0.120 | 0.275 | 0.485 |
| (−0.062, −0.167, 0.25) | −0.391 | −0.208 | 0.129 | 0.349 | −0.399 | −0.215 | 0.125 | 0.331 |
| (−0.062, −0.333, 0.25) | −0.336 | −0.188 | 0.147 | 0.331 | −0.374 | −0.210 | 0.128 | 0.325 |
| (−0.125, −0.167, 0.25) | −0.449 | −0.128 | 0.188 | 0.398 | −0.451 | −0.159 | 0.171 | 0.386 |
| (−0.188, 0.333, 0.5) | −0.395 | −0.128 | 0.308 | 0.447 | −0.409 | −0.133 | 0.323 | 0.460 |
| (0.062, 0.333, 0) | −0.368 | −0.238 | 0.152 | 0.361 | −0.415 | −0.257 | 0.129 | 0.354 |
| (0.25, −0.167, 0.25) | −0.416 | −0.131 | 0.386 | 0.566 | −0.452 | −0.147 | 0.402 | 0.582 |
| (0.188, 0, 0.5) | −0.273 | −0.142 | 0.261 | 0.486 | −0.275 | −0.131 | 0.246 | 0.474 |
| (−0.188, 0.333, 0.25) | −0.465 | −0.132 | 0.339 | 0.464 | −0.468 | −0.135 | 0.334 | 0.457 |
| (0.188, 0.333, 0.25) | −0.502 | −0.135 | 0.338 | 0.475 | −0.533 | −0.149 | 0.327 | 0.463 |
| (0.062, 0.167, 0) | −0.398 | −0.248 | 0.165 | 0.358 | −0.417 | −0.247 | 0.136 | 0.359 |
| (0.188, 0.167, 0.5) | −0.342 | −0.138 | 0.264 | 0.465 | −0.339 | −0.146 | 0.254 | 0.455 |
| (−0.125, 0, 0.25) | −0.460 | −0.139 | 0.193 | 0.387 | −0.448 | −0.155 | 0.180 | 0.381 |
| (0.125, 0, 0.25) | −0.404 | −0.184 | 0.159 | 0.348 | −0.385 | −0.212 | 0.142 | 0.348 |
| (0.312, 0, 0) | −0.304 | −0.152 | 0.496 | 0.651 | −0.325 | −0.143 | 0.495 | 0.661 |
| (−0.125, 0.167, 0.25) | −0.458 | −0.143 | 0.208 | 0.408 | −0.456 | −0.152 | 0.197 | 0.404 |
| (−0.125, 0.333, 0.25) | −0.421 | −0.143 | 0.216 | 0.453 | −0.439 | −0.156 | 0.204 | 0.450 |
| (−0.25, −0.167, 0.25) | −0.490 | −0.143 | 0.432 | 0.563 | −0.503 | −0.174 | 0.432 | 0.560 |
| (0.125, 0.167, 0.25) | −0.430 | −0.203 | 0.157 | 0.362 | −0.418 | −0.239 | 0.145 | 0.358 |
| (0.188, 0, 0.25) | −0.420 | −0.146 | 0.314 | 0.462 | −0.420 | −0.148 | 0.302 | 0.448 |
| (−0.125, −0.333, 0.25) | −0.366 | −0.147 | 0.201 | 0.422 | −0.387 | −0.175 | 0.181 | 0.411 |
| (0.125, −0.167, 0.25) | −0.389 | −0.147 | 0.194 | 0.345 | −0.375 | −0.170 | 0.171 | 0.349 |
| (0.188, 0.333, 0.5) | −0.424 | −0.148 | 0.292 | 0.442 | −0.443 | −0.164 | 0.293 | 0.448 |
| (−0.188, 0, 0.25) | −0.372 | −0.152 | 0.266 | 0.451 | −0.387 | −0.149 | 0.252 | 0.443 |
| (0.188, 0.5, 0.5) | −0.407 | −0.152 | 0.322 | 0.427 | −0.442 | −0.156 | 0.332 | 0.445 |
| (0.125, −0.333, 0.25) | −0.334 | −0.154 | 0.223 | 0.360 | −0.337 | −0.174 | 0.195 | 0.363 |
| (−0.125, 0.5, 0.25) | −0.347 | −0.158 | 0.214 | 0.452 | −0.382 | −0.173 | 0.197 | 0.450 |
| (0.25, 0.167, 0.5) | −0.302 | −0.158 | 0.336 | 0.459 | −0.298 | −0.164 | 0.333 | 0.448 |
| (0.25, 0, 0.25) | −0.372 | −0.163 | 0.368 | 0.593 | −0.408 | −0.164 | 0.366 | 0.594 |
| (−0.312, 0.167, 0) | −0.346 | −0.166 | 0.529 | 0.607 | −0.352 | −0.169 | 0.536 | 0.607 |
| (−0.25, 0, 0.25) | −0.432 | −0.166 | 0.452 | 0.577 | −0.435 | −0.170 | 0.447 | 0.567 |
| (−0.25, 0.167, 0.5) | −0.265 | −0.168 | 0.351 | 0.508 | −0.277 | −0.166 | 0.353 | 0.510 |
| (0.25, 0, 0.5) | −0.205 | −0.169 | 0.364 | 0.525 | −0.200 | −0.178 | 0.358 | 0.520 |
| (0.312, 0.167, 0) | −0.374 | −0.171 | 0.429 | 0.636 | −0.389 | −0.177 | 0.426 | 0.636 |
| (0.125, 0.333, 0.25) | −0.411 | −0.188 | 0.187 | 0.373 | −0.403 | −0.224 | 0.176 | 0.361 |
| (0.125, 0.5, 0.25) | −0.325 | −0.181 | 0.218 | 0.375 | −0.329 | −0.206 | 0.199 | 0.366 |
| (−0.25, −0.333, 0.25) | −0.505 | −0.194 | 0.435 | 0.568 | −0.557 | −0.245 | 0.438 | 0.573 |
| (0.125, 0, 0.5) | −0.454 | −0.297 | 0.208 | 0.394 | −0.469 | −0.301 | 0.195 | 0.384 |
| (0.125, 0.167, 0.5) | −0.448 | −0.297 | 0.215 | 0.406 | −0.482 | −0.309 | 0.196 | 0.395 |
| (0.25, −0.333, 0.25) | −0.447 | −0.200 | 0.410 | 0.517 | −0.480 | −0.219 | 0.433 | 0.534 |
| (−0.125, 0.167, 0.5) | −0.444 | −0.275 | 0.230 | 0.405 | −0.455 | −0.272 | 0.218 | 0.398 |
| (0.188, 0.5, 0.25) | −0.458 | −0.221 | 0.365 | 0.504 | −0.467 | −0.226 | 0.365 | 0.509 |
| (0.25, 0.333, 0.5) | −0.409 | −0.222 | 0.302 | 0.440 | −0.411 | −0.230 | 0.298 | 0.442 |
| (0.125, 0.333, 0.5) | −0.429 | −0.275 | 0.246 | 0.428 | −0.497 | −0.277 | 0.223 | 0.415 |
| (−0.312, 0, 0.25) | −0.433 | −0.230 | 0.545 | 0.675 | −0.443 | −0.227 | 0.543 | 0.670 |
| (0.188, −0.167, 0.25) | −0.389 | −0.230 | 0.317 | 0.500 | −0.394 | −0.232 | 0.325 | 0.498 |
| (0.312, 0, 0.25) | −0.454 | −0.234 | 0.496 | 0.643 | −0.449 | −0.231 | 0.496 | 0.634 |
| (0.375, 0, 0) | −0.438 | −0.232 | 0.466 | 0.618 | −0.440 | −0.239 | 0.471 | 0.608 |
| (−0.25, 0.333, 0.5) | −0.345 | −0.238 | 0.316 | 0.480 | −0.366 | −0.232 | 0.321 | 0.493 |
| (0.312, −0.167, 0.25) | −0.520 | −0.237 | 0.502 | 0.638 | −0.487 | −0.233 | 0.494 | 0.635 |
| (−0.312, −0.167, 0.25) | −0.525 | −0.239 | 0.480 | 0.667 | −0.515 | −0.237 | 0.463 | 0.661 |
| (−0.188, 0.5, 0.25) | −0.420 | −0.238 | 0.335 | 0.469 | −0.457 | −0.238 | 0.332 | 0.473 |
| (−0.125, 0.333, 0.5) | −0.448 | −0.253 | 0.259 | 0.435 | −0.462 | −0.249 | 0.239 | 0.434 |
| (−0.25, 0.167, 0.25) | −0.398 | −0.247 | 0.462 | 0.582 | −0.409 | −0.241 | 0.458 | 0.573 |
| (0.125, 0.5, 0.5) | −0.438 | −0.251 | 0.269 | 0.450 | −0.486 | −0.248 | 0.243 | 0.440 |
| (0.312, 0.333, 0) | −0.479 | −0.244 | 0.393 | 0.567 | −0.488 | −0.265 | 0.394 | 0.574 |
| (−0.312, 0.333, 0) | −0.428 | −0.244 | 0.462 | 0.562 | −0.430 | −0.257 | 0.472 | 0.563 |
| (−0.188, −0.167, 0.25) | −0.346 | −0.263 | 0.252 | 0.456 | −0.378 | −0.263 | 0.249 | 0.452 |
| (0.5, 0, 0.5) | −0.536 | −0.252 | 0.439 | 0.595 | −0.555 | −0.276 | 0.411 | 0.599 |
| (0.5, 0.5, 0.5) | −0.628 | −0.486 | 0.256 | 0.505 | −0.758 | −0.507 | 0.268 | 0.485 |
| (0.25, 0.167, 0.25) | −0.358 | −0.267 | 0.357 | 0.534 | −0.395 | −0.258 | 0.350 | 0.525 |
| (0.188, −0.333, 0.25) | −0.414 | −0.269 | 0.355 | 0.510 | −0.418 | −0.267 | 0.366 | 0.521 |
| (0.25, 0.167, 0) | −0.468 | −0.270 | 0.462 | 0.655 | −0.486 | −0.301 | 0.454 | 0.646 |
| (0.375, 0.167, 0) | −0.494 | −0.270 | 0.417 | 0.583 | −0.493 | −0.276 | 0.424 | 0.574 |
| (0.188, 0.167, 0) | −0.431 | −0.273 | 0.316 | 0.470 | −0.471 | −0.291 | 0.308 | 0.450 |
| (−0.375, 0.167, 0) | −0.468 | −0.273 | 0.480 | 0.612 | −0.467 | −0.277 | 0.485 | 0.589 |
| (−0.25, 0.167, 0) | −0.406 | −0.279 | 0.509 | 0.627 | −0.428 | −0.285 | 0.519 | 0.626 |
| (−0.25, 0.5, 0.25) | −0.485 | −0.280 | 0.427 | 0.577 | −0.524 | −0.322 | 0.431 | 0.580 |
| (−0.312, 0.167, 0.25) | −0.409 | −0.282 | 0.542 | 0.636 | −0.436 | −0.282 | 0.545 | 0.638 |
| (0.25, 0.333, 0) | −0.495 | −0.284 | 0.477 | 0.625 | −0.532 | −0.333 | 0.472 | 0.616 |
| (0.312, 0.167, 0.25) | −0.444 | −0.284 | 0.437 | 0.582 | −0.469 | −0.287 | 0.435 | 0.577 |
| (0.188, 0, 0) | −0.342 | −0.295 | 0.332 | 0.457 | −0.404 | −0.286 | 0.323 | 0.444 |
| (−0.188, 0.167, 0) | −0.381 | −0.292 | 0.379 | 0.478 | −0.424 | −0.288 | 0.368 | 0.480 |
| (−0.188, −0.333, 0.25) | −0.396 | −0.302 | 0.288 | 0.471 | −0.434 | −0.319 | 0.289 | 0.475 |
| (0.25, 0.5, 0.5) | −0.382 | −0.312 | 0.292 | 0.474 | −0.388 | −0.313 | 0.292 | 0.486 |
| (0.25, 0, 0) | −0.378 | −0.303 | 0.468 | 0.639 | −0.420 | −0.297 | 0.467 | 0.636 |
| (−0.25, 0.333, 0) | −0.437 | −0.300 | 0.539 | 0.619 | −0.450 | −0.318 | 0.547 | 0.621 |
| (0.188, 0.333, 0) | −0.482 | −0.302 | 0.347 | 0.507 | −0.515 | −0.327 | 0.337 | 0.491 |

For the density VASP printed:

```
       N       E                     dE             d eps       ncg     rms          rms(c)
DAV:   1     0.639254979162E+04    0.63925E+04   -0.12385E+05 41925   0.390E+03
DAV:   2     0.102261139014E+04   -0.53699E+04   -0.49319E+04 34650   0.154E+03
DAV:   3    -0.598560610706E+03   -0.16212E+04   -0.15126E+04 44115   0.509E+02
DAV:   4    -0.891189422651E+03   -0.29263E+03   -0.27795E+03 46530   0.250E+02
DAV:   5    -0.925517499080E+03   -0.34328E+02   -0.32267E+02 46440   0.899E+01
DAV:   6    -0.930523479906E+03   -0.50060E+01   -0.47164E+01 47340   0.341E+01    0.658E+01
DAV:   7    -0.834822847421E+03    0.95701E+02   -0.18549E+02 43905   0.102E+02    0.340E+01
DAV:   8    -0.838271034762E+03   -0.34482E+01   -0.17385E+01 47265   0.250E+01    0.239E+01
DAV:   9    -0.838489390378E+03   -0.21836E+00   -0.11911E+01 45345   0.291E+01    0.118E+01
DAV:  10    -0.838843112021E+03   -0.35372E+00   -0.29744E+00 45945   0.764E+00    0.926E+00
DAV:  11    -0.838928597217E+03   -0.85485E-01   -0.65410E-01 45015   0.624E+00    0.444E+00
DAV:  12    -0.838951276743E+03   -0.22680E-01   -0.33240E-01 43245   0.262E+00    0.785E-01
DAV:  13    -0.838957519716E+03   -0.62430E-02   -0.42637E-02 45330   0.173E+00    0.502E-01
DAV:  14    -0.838960096462E+03   -0.25767E-02   -0.62326E-03 47865   0.645E-01    0.429E-01
DAV:  15    -0.838959802373E+03    0.29409E-03   -0.49579E-03 42420   0.489E-01    0.224E-01
DAV:  16    -0.838960443314E+03   -0.64094E-03   -0.19814E-03 40695   0.552E-01    0.103E-01
DAV:  17    -0.838960172711E+03    0.27060E-03   -0.22694E-04 22710   0.195E-01    0.650E-02
DAV:  18    -0.838960018185E+03    0.15453E-03   -0.26594E-04 23280   0.250E-01    0.306E-02
DAV:  19    -0.838960029033E+03   -0.10848E-04   -0.30300E-04 24705   0.976E-02    0.357E-02
DAV:  20    -0.838960040809E+03   -0.11776E-04   -0.44735E-05 19500   0.773E-02    0.375E-02
DAV:  21    -0.838960045720E+03   -0.49111E-05   -0.27451E-05 19200   0.515E-02
   1 F= -.83896005E+03 E0= -.83895428E+03  d E =-.115403E-01  mag=    -0.0272
```

### The Fermi surface

Counting the electrons on the fine mesh at 300 K puts the Fermi level −19 meV from VASP's. The sheets are:

| Band | Share of the zone filled | States per eV and cell | Speed (10⁶ m/s) | Width (eV) |
| --- | --- | --- | --- | --- |
| 183↑ | 0.993 | 0.240 | 0.24 | 0.61 |
| 184↑ | 0.004 | 0.145 | 0.13 | 0.57 |
| 183↓ | 0.997 | 0.121 | 0.22 | 0.66 |
| 184↓ | 0.006 | 0.223 | 0.12 | 0.59 |

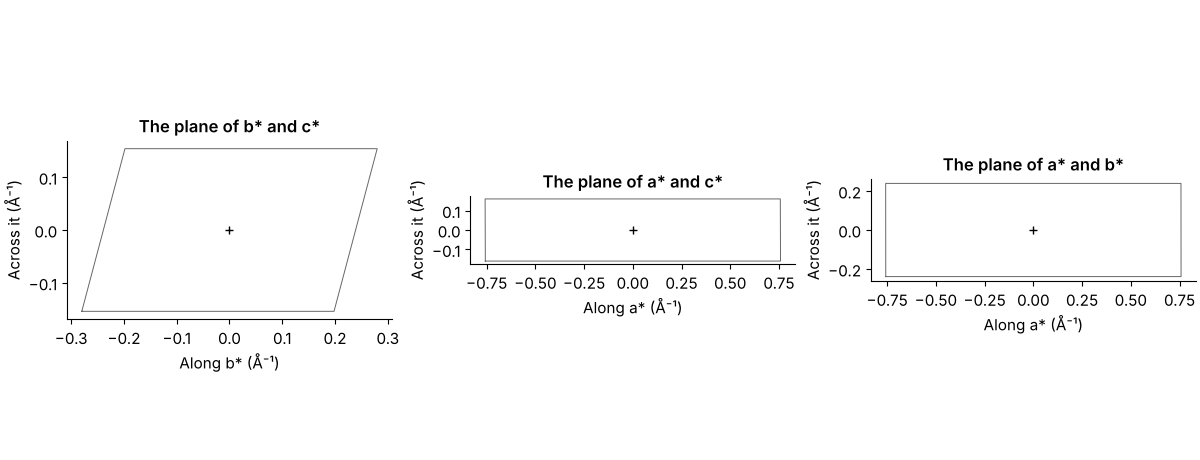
The Fermi surface of MnAsTe4F (S5), cut by three planes through Γ, which the cross marks. The grey outline is one cell of the reciprocal lattice, whose a*, b* and c* lie along the Cartesian directions (1.00, 0.00, 0.00), (0.00, 0.97, 0.26) and (0.00, 0.00, 1.00). No sheet crosses a plane that is empty. Colours tell the bands apart. Dashed lines are those of spin ↓.

### Conduction

With one time τ between collisions, σ/τ = e² ∑ vv (−∂f/∂E) over a unit volume. At 300 K, in 10¹⁹ S/(m s), it is:

```
    0.238    -0.003     0.011
   -0.003     0.021    -0.023
    0.011    -0.023     0.093
```

Each principal value gives a plasma energy ħ√(σ/τε₀). With one free path λ instead, σ/λ is the same sum with each term over its speed. In 10¹⁴ S/m² it is:

```
    0.105    -0.001     0.005
   -0.001     0.012    -0.011
    0.005    -0.011     0.049
```

4 bands cross the Fermi level, with 0.017 states per eV and atom and a root mean square speed of 0.18×10⁶ m/s. The unscreened plasma energies along the principal axes are 0.085, 0.22 and 0.34 eV. The product of the resistivity and the free path is 1800×10⁻¹⁶ Ω m², the inverse of the mean σ/λ, which is for grains side by side.

| T (K) | Fermi level (meV) | States per eV and atom | σ/τ (S/(m s)) | σ/τ on the coarser mesh | S (μV/K) | S on the coarser mesh |
| --- | --- | --- | --- | --- | --- | --- |
| 300 | −19 | 0.0174 | 1.17×10¹⁸ | 9.22×10¹⁷ | +176.8 | +103.2 |
| 600 | −13 | 0.0483 | 4.26×10¹⁸ | 2.64×10¹⁸ | +135.9 | +75.7 |
| 900 | −5 | 0.0700 | 7.02×10¹⁸ | 4.10×10¹⁸ | +97.9 | +47.0 |

### Limits

With the bands that adjoin them, those at the Fermi level span at least 2.4 eV. A large cell folds its bands, so one band's width doesn't show that the electrons are localised. A mesh twice as coarse, on the same density, changes the mean σ/τ by 21%, and a Fourier series smooths the places where bands cross. Spin–orbit coupling is left out. The time between collisions wasn't calculated, since that needs the coupling to phonons, so no resistivity is predicted. One time for all carriers often gives a metal's Seebeck coefficient the wrong sign.
